# Simulated properties of YbTi6CoSbAuF36, polymorph F3 (part 2 of 3)

The nominal charges in YbTi6CoSbAuF36 are Yb +3, Ti +4, Co +3, Sb +3, Au +3 and F -1. A structure search gave the polymorphs and their orderings their names. “The learned potential” is the interatomic potential of that search. Our DFT code, like VASP, is a plane-wave DFT code. These logs supplement a report on the compound, whose other calculations supply the inputs that aren't derived here.

## Optical properties of YbTi6CoSbAuF36 in polymorph F3

Values are for ordering F3-1 (P1) alone. It stands for 96% of this polymorph's weight at 300 K, which includes any orderings that have no DFT of their own.

#### Set-up

The cell has 46 atoms, and these vectors in Å, which fix the axes x, y and z and all fractional coordinates: a₁ = (5.1948, 0.0006, 0.0143); a₂ = (-1.0155, 10.4659, -0.0025); a₃ = (-1.8912, -5.0206, 11.3596). The ground state is that of r²SCAN+rVV10 in VASP, at 600 eV on a 4×2×2 mesh, with 399 valence electrons. A Hubbard U − J of 3.7 eV on the d shell of Co and 5 eV on the f shell of Yb is added, as calculated in VASP for this composition (for Co chosen within the range tried to match half of HSE06's gap; for Yb chosen within the range tried to match HSE06's moment), and the structure is kept as it was relaxed, without a U and with the relaxation's own spins. The spins are in the lowest collinear order that was found for a cell of 46 atoms, with opposed sublattices.

```
       N       E                     dE             d eps       ncg     rms          rms(c)
DAV:   1    -0.462978934566E+03   -0.46298E+03   -0.60886E-03 20260   0.494E-01    0.492E-01
DAV:   2    -0.462979007936E+03   -0.73370E-04   -0.75177E-04 16390   0.139E-01    0.440E-01
DAV:   3    -0.462979015722E+03   -0.77862E-05   -0.85664E-05  9450   0.155E-01    0.294E-01
DAV:   4    -0.462979024983E+03   -0.92606E-05   -0.39864E-05  8390   0.197E-01    0.120E-01
DAV:   5    -0.462979031638E+03   -0.66548E-05   -0.38327E-05  8050   0.853E-02
   1 F= -.46297903E+03 E0= -.46297903E+03  d E =-.136319E-70  mag=     3.0000
```

Its density was then held while many empty bands were found on other meshes. ε₂ is the sum of the squared dipoles of all the vertical transitions at each energy, broadened by Gaussians of 0.1 eV, since tetrahedra need too much memory in so large a cell. This treats electrons and holes as independent, so it has no excitons, no local fields and no transitions that need a phonon. These are the optical run's main settings.

```
ENCUT = 600
NBANDS = 382
ISMEAR = 0
SIGMA = 0.1
ISPIN = 2
LDAU = True
LDAUL = -1 -1 2 -1 3 -1
LDAUU = 0.0 0.0 3.7 0.0 5.0 0.0
METAGGA = R2SCAN
LUSE_VDW = True
BPARAM = 11.95
CPARAM = 0.0093
ICHARG = 11
LOPTICS = True
OMEGAMAX = 120
NEDOS = 12001
CSHIFT = 1e-06
```

#### Convergence

On the 3×1×1 mesh VASP's real part begins with the static tensor:

```
  frequency dependent      REAL DIELECTRIC FUNCTION (independent particle, no local field effects) density-density
     E(ev)        X           Y           Z
    0.000000    2.643844    2.648670    2.716217
```

On the 4×2×2 mesh VASP's real part begins with the static tensor:

```
  frequency dependent      REAL DIELECTRIC FUNCTION (independent particle, no local field effects) density-density
     E(ev)        X           Y           Z
    0.000000    2.660139    2.661788    2.729305
```

| Mesh | Distinct points | Bands | Complete to (eV) | Least direct gap (eV) | ε₁(0) along x | Along y | Along z | Mean |
| --- | --- | --- | --- | --- | --- | --- | --- | --- |
| 3×1×1 | 2 | 400 | 27.87 | 1.904 | 2.644 | 2.649 | 2.716 | 2.669 |
| 4×2×2 | 12 | 420 | 29.62 | 1.869 | 2.660 | 2.662 | 2.729 | 2.684 |

A run is complete up to its top band's lowest level, measured from the valence top. VASP rounds the number of bands up to suit its processors, so two meshes can have unlike numbers. The finer mesh is the one used from here on. As a check, the static limit was also summed directly from the dipoles at the mesh's points, as ε = 1 + (8π e²/V) Σ w r²/ΔE, where r² is the squared dipole as a mean over x, y and z, with e² = 14.400 eV Å, V = 617.90 Å³ and w each point's weight with its spins. That gives 2.684, against 2.684 from VASP. Up to 25 eV, where both runs are complete, this sum is 2.522 on the coarser mesh and 2.519 on the finer. The table shows how this sum and the oscillator strengths build up with the transitions' energy.

| Up to (eV) | ε₁(0) so far | Electrons' worth of strength |
| --- | --- | --- |
| 2 | 1.001 | 0.00 |
| 3 | 1.018 | 0.05 |
| 4 | 1.056 | 0.28 |
| 5 | 1.113 | 0.80 |
| 6 | 1.303 | 3.56 |
| 7 | 1.573 | 8.53 |
| 8 | 1.695 | 11.59 |
| 9 | 1.824 | 15.81 |
| 10 | 1.961 | 21.33 |
| 12 | 2.117 | 29.59 |
| 14 | 2.211 | 36.63 |
| 16 | 2.276 | 43.21 |
| 18 | 2.335 | 50.79 |
| 20 | 2.393 | 60.23 |
| 22 | 2.447 | 70.77 |
| 24 | 2.496 | 82.56 |
| 26 | 2.540 | 94.80 |
| 28 | 2.578 | 107.02 |
| 30 | 2.605 | 117.28 |
| all | 2.684 | 167.10 |

A complete set of bands would give about the cell's 399 electrons, so 232 are missing, all in transitions above 29.62 eV. One electron's strength at the energy ΔE adds (4π e² ħ²/mV)/ΔE² = 2.23 eV²/ΔE² to the static permittivity. So the permittivity here is too low, by at most 232 × 2.23/29.62² = 0.59, and by less as far as those transitions lie higher.

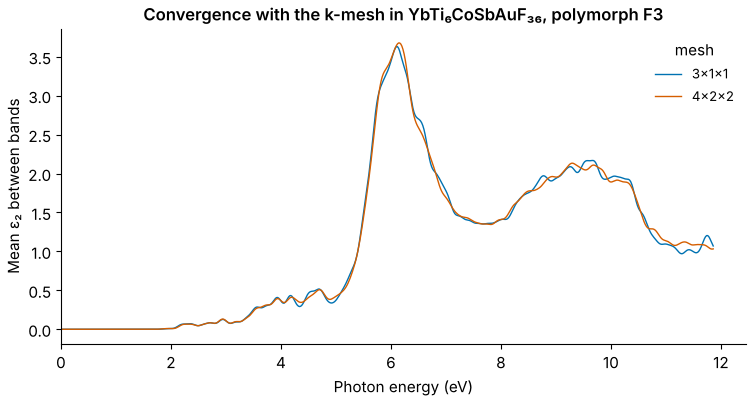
The mean ε₂ of transitions between bands on each k-mesh, as calculated, with no shift and no further smoothing.

#### The gap

The band edges were sought on the finer mesh and in a further run at the held density, at Γ and at the points where the band edges lay without a U. These are VASP's levels in eV round the gap, where the edges and the least direct gap lie.

```
 spin component 2
 k-point     1 :       0.5000    0.0000    0.0000
  band No.  band energies     occupation
    197       0.1696      1.00000
    198       0.2049      1.00000
    199       2.1514      0.00000
    200       2.5705      0.00000
 spin component 1
 k-point     1 :       0.5000    0.0000    0.0000
  band No.  band energies     occupation
    200      -0.9706      1.00000
    201      -0.6822      1.00000
    202       1.1871      0.00000
    203       2.5707      0.00000
```

So r²SCAN+rVV10+U has the valence top at (0.5, 0, 0), spin 2 and the conduction bottom at (0.5, 0, 0), spin 1, and its gap is 1.1871 − 0.2049 = 0.982 eV. The least direct gap is 1.869 eV, at (0.5, 0, 0), spin 1.

A semilocal functional tends to make gaps too narrow, so the levels were calculated again in the hybrid HSE06, with no U. A gap needs fewer k-points than a spectrum does. It was run at 500 eV on a 3×2×1 mesh, with the points where the band edges lay without a U added at no weight where the mesh lacks them. r²SCAN+U was run first with the same settings and no rVV10, to give the starting orbitals and a gap to compare with.

```
 spin component 1
 k-point     1 :       0.0000    0.0000    0.0000
  band No.  band energies     occupation
    200      -1.0153      1.00000
    201      -0.7768      1.00000
    202       1.2126      0.00000
    203       2.5756      0.00000
 k-point     2 :       0.3333    0.0000    0.0000
  band No.  band energies     occupation
    200      -1.0361      1.00000
    201      -0.7101      1.00000
    202       1.1947      0.00000
    203       2.5740      0.00000
 k-point     3 :       0.0000    0.5000    0.0000
  band No.  band energies     occupation
    200      -1.0184      1.00000
    201      -0.7756      1.00000
    202       1.2129      0.00000
    203       2.5841      0.00000
 k-point     4 :       0.3333    0.5000    0.0000
  band No.  band energies     occupation
    200      -1.0378      1.00000
    201      -0.7070      1.00000
    202       1.1950      0.00000
    203       2.5733      0.00000
 spin component 2
 k-point     1 :       0.0000    0.0000    0.0000
  band No.  band energies     occupation
    197       0.1285      1.00000
    198       0.1488      1.00000
    199       2.1496      0.00000
    200       2.5694      0.00000
 k-point     2 :       0.3333    0.0000    0.0000
  band No.  band energies     occupation
    197       0.1269      1.00000
    198       0.1730      1.00000
    199       2.1491      0.00000
    200       2.5713      0.00000
 k-point     3 :       0.0000    0.5000    0.0000
  band No.  band energies     occupation
    197       0.1284      1.00000
    198       0.1499      1.00000
    199       2.1492      0.00000
    200       2.5796      0.00000
 k-point     4 :       0.3333    0.5000    0.0000
  band No.  band energies     occupation
    197       0.1262      1.00000
    198       0.1725      1.00000
    199       2.1486      0.00000
    200       2.5710      0.00000
```

Its gap is 1.1947 − 0.1730 = 1.022 eV, and its least direct gap among these few points 1.902 eV. The hybrid then took these settings and cycles.

```
ENCUT = 500
NBANDS = 224
ISPIN = 2
GGA = PE
LHFCALC = True
HFSCREEN = 0.20787
PRECFOCK = Fast
```

```
       N       E                     dE             d eps       ncg     rms          rms(c)
DAV:   1    -0.353590474951E+03   -0.35359E+03   -0.50255E+00  6536   0.339E+01    0.127E+01
DAV:   2    -0.353598330988E+03   -0.78560E-02   -0.14728E+00  7168   0.108E+01    0.156E+01
DAV:   3    -0.353566121337E+03    0.32210E-01   -0.49257E-01  6848   0.573E+00    0.135E+01
DAV:   4    -0.353565363736E+03    0.75760E-03   -0.10484E-01  6152   0.560E+00    0.991E+00
DAV:   5    -0.353571455326E+03   -0.60916E-02   -0.11011E-01  6664   0.182E+00    0.897E+00
DAV:   6    -0.353570461823E+03    0.99350E-03   -0.15641E-02  4720   0.148E+00    0.638E+00
DAV:   7    -0.353570057397E+03    0.40443E-03   -0.10257E-02  3904   0.137E+00    0.560E+00
DAV:   8    -0.353569997528E+03    0.59869E-04   -0.63942E-03  3544   0.661E-01    0.439E+00
DAV:   9    -0.353569805698E+03    0.19183E-03   -0.16803E-03  2592   0.571E-01
   1 F= -.35356981E+03 E0= -.35356981E+03  d E =-.256356E-21  mag=     3.0000
```

These are its levels at every point that was run.

```
 spin component 1
 k-point     1 :       0.0000    0.0000    0.0000
  band No.  band energies     occupation
    200      -1.7156      1.00000
    201      -1.4996      1.00000
    202       1.8988      0.00000
    203       3.1799      0.00000
 k-point     2 :       0.3333    0.0000    0.0000
  band No.  band energies     occupation
    200      -1.6792      1.00000
    201      -1.5573      1.00000
    202       1.8779      0.00000
    203       3.1832      0.00000
 k-point     3 :       0.0000    0.5000    0.0000
  band No.  band energies     occupation
    200      -1.7240      1.00000
    201      -1.4985      1.00000
    202       1.8987      0.00000
    203       3.1907      0.00000
 k-point     4 :       0.3333    0.5000    0.0000
  band No.  band energies     occupation
    200      -1.6693      1.00000
    201      -1.5565      1.00000
    202       1.8782      0.00000
    203       3.1819      0.00000
 spin component 2
 k-point     1 :       0.0000    0.0000    0.0000
  band No.  band energies     occupation
    197      -0.2174      1.00000
    198      -0.1960      1.00000
    199       2.6646      0.00000
    200       3.1708      0.00000
 k-point     2 :       0.3333    0.0000    0.0000
  band No.  band energies     occupation
    197      -0.2174      1.00000
    198      -0.1814      1.00000
    199       2.6639      0.00000
    200       3.1795      0.00000
 k-point     3 :       0.0000    0.5000    0.0000
  band No.  band energies     occupation
    197      -0.2173      1.00000
    198      -0.1955      1.00000
    199       2.6643      0.00000
    200       3.1836      0.00000
 k-point     4 :       0.3333    0.5000    0.0000
  band No.  band energies     occupation
    197      -0.2179      1.00000
    198      -0.1817      1.00000
    199       2.6633      0.00000
    200       3.1787      0.00000
```

The valence top lies at (0.333, 0, 0) in spin 2 and the conduction bottom at (0.333, 0, 0) in spin 1, so the gap is 1.8779 − (-0.1814) = 2.059 eV. Among these points the least direct gap is 2.845 eV, at (0.333, 0.5, 0). At the same settings the hybrid thus changes the gap by +1.038 eV. Those settings, with no rVV10, a lower cutoff and fewer points, take the gap from r²SCAN+rVV10+U's 0.982 to 1.022 eV, which no error bar here covers. Against the gap of the spectrum's own bands, HSE06's lies 2.0593 − 0.9822 = 1.0771 eV higher. Moving all their empty levels up by that puts their least direct gap at 1.869 + 1.077 = 2.95 eV.

HSE06's gap in this composition was used in choosing U, so the two gaps aren't independent.

These are the gaps within each spin, from the levels of those two runs.

| Spin | r²SCAN+U (eV) | HSE06 (eV) | Change |
| --- | --- | --- | --- |
| 1 | 1.902 | 3.376 | +1.474 |
| 2 | 1.976 | 2.845 | +0.869 |

So one shift doesn't suit every transition. The table of error bars also has the values with all of them moved by 1.474 eV, which shows what that could do to the permittivity and index, and doesn't apply to the edge.

For an error bar both were run again on a 2×1×1 mesh. First r²SCAN+U, then HSE06:

```
 spin component 2
 k-point     2 :       0.5000    0.0000    0.0000
  band No.  band energies     occupation
    197       0.1256      1.00000
    198       0.1854      1.00000
    199       2.1488      0.00000
    200       2.5675      0.00000
 spin component 1
 k-point     2 :       0.5000    0.0000    0.0000
  band No.  band energies     occupation
    200      -1.0107      1.00000
    201      -0.6820      1.00000
    202       1.1879      0.00000
    203       2.5695      0.00000
```

```
 spin component 2
 k-point     2 :       0.5000    0.0000    0.0000
  band No.  band energies     occupation
    197      -0.2174      1.00000
    198      -0.1705      1.00000
    199       2.6510      0.00000
    200       3.1802      0.00000
 spin component 1
 k-point     2 :       0.5000    0.0000    0.0000
  band No.  band energies     occupation
    200      -1.6596      1.00000
    201      -1.5514      1.00000
    202       1.8719      0.00000
    203       3.1825      0.00000
```

Here the gaps are 1.1879 − 0.1854 = 1.002 eV and 1.8719 − (-0.1705) = 2.042 eV, so the hybrid's change is +1.040 eV. HSE06's gaps on the two meshes differ by |2.0593 − 2.0424| = 0.0169 eV.

Heavy atoms' orbitals make up part of the band edges, so r²SCAN+U was also run with spinors and spin–orbit coupling, self-consistently on a 3×2×1 mesh with the points where the band edges lay without a U added, and with the spins along z. These are the edges without the coupling, and then with it, where each level holds one electron.

```
 spin component 2
 k-point     2 :       0.3333    0.0000    0.0000
  band No.  band energies     occupation
    197       0.1344      1.00000
    198       0.1954      1.00000
    199       2.1412      0.00000
    200       2.5625      0.00000
 spin component 1
 k-point     2 :       0.3333    0.0000    0.0000
  band No.  band energies     occupation
    200      -1.0010      1.00000
    201      -0.7137      1.00000
    202       1.1913      0.00000
    203       2.5663      0.00000
```

```
 k-point     2 :       0.3333    0.0000    0.0000
  band No.  band energies     occupation
    396      -0.4846      1.00000
    397      -0.1934      1.00000
    398       0.1715      1.00000
    399       0.2088      1.00000
    400       1.2351      0.00000
    401       2.1763      0.00000
    402       2.5689      0.00000
    403       2.5767      0.00000
 k-point     5 :       0.3333    0.5000    0.0000
  band No.  band energies     occupation
    396      -0.4838      1.00000
    397      -0.1925      1.00000
    398       0.1713      1.00000
    399       0.2088      1.00000
    400       1.2350      0.00000
    401       2.1757      0.00000
    402       2.5683      0.00000
    403       2.5768      0.00000
```

The gap goes from 1.1913 − 0.1954 = 0.996 eV to 1.2350 − 0.2088 = 1.026 eV, a change of +0.030 eV. Added to HSE06's gap, that gives 2.09 eV. The spectrum below leaves the coupling out.

#### Which transitions are allowed

A transition's oscillator strength along an axis is f = ΔE |r|² / (ħ²/2m), with r the dipole between its two states, read from VASP's file WAVEDER. It is added up over degenerate levels, for one spin. ħ²/2m is 3.810 eV Å². Here and below, physical constants are CODATA's. V1 is the highest filled band and C1 the lowest empty one. Here a transition counts as allowed if f reaches 0.05 along some axis, as forbidden if it stays under 0.001, and as weak in between. These are the lowest at the points of the further run, among those from at most the 11 highest filled bands to at most the 7 lowest empty ones, with r²SCAN+rVV10+U's own energies.

At (0.5, 0, 0):

| ΔE (eV) | Spin | From | To | r² along x, y, z (Å²) | f along x | f along y | f along z | Kind |
| --- | --- | --- | --- | --- | --- | --- | --- | --- |
| 1.869 | 1 | V1 (Au d 74% and F p 20%) | C1 (Au d 68% and F p 22%) | 0.0062, 0.0001, 0.0005 | 0.0030 | 0.0000 | 0.0002 | weak |
| 1.947 | 2 | V1 (Co d 87% and F p 11%) | C1 (Yb f 98%) | 0.0000, 0.0001, 0.0000 | 0.0000 | 0.0000 | 0.0000 | forbidden |
| 1.982 | 2 | V2 (Co d 88% and F p 11%) | C1 (Yb f 98%) | 0.0000, 0.0001, 0.0004 | 0.0000 | 0.0001 | 0.0002 | forbidden |
| 2.158 | 1 | V2 (Co d 56% and F p 39%) | C1 (Au d 68% and F p 22%) | 0.0204, 0.0001, 0.0033 | 0.0116 | 0.0001 | 0.0019 | weak |
| 2.311 | 1 | V3 (Co d 63% and F p 29%) | C1 (Au d 68% and F p 22%) | 0.0012, 0.0002, 0.0002 | 0.0007 | 0.0001 | 0.0001 | forbidden |
| 2.348 | 1 | V4 (Au d 69% and F p 26%) | C1 (Au d 68% and F p 22%) | 0.0016, 0.0006, 0.0007 | 0.0010 | 0.0004 | 0.0004 | forbidden |
| 2.366 | 2 | V1 (Co d 87% and F p 11%) | C2 (Ti d 88% and F p 10%) | 0.0024, 0.0006, 0.0032 | 0.0015 | 0.0003 | 0.0020 | weak |
| 2.401 | 2 | V2 (Co d 88% and F p 11%) | C2 (Ti d 88% and F p 10%) | 0.0005, 0.0004, 0.0096 | 0.0003 | 0.0002 | 0.0060 | weak |
| 2.436 | 1 | V5 (Au d 72% and F p 23%) | C1 (Au d 68% and F p 22%) | 0.0035, 0.0007, 0.0106 | 0.0023 | 0.0005 | 0.0068 | weak |
| 2.548 | 1 | V6 (Au d 57% and F p 33%) | C1 (Au d 68% and F p 22%) | 0.0001, 0.0002, 0.0000 | 0.0001 | 0.0001 | 0.0000 | forbidden |
| 2.556 | 2 | V3 (Au d 58% and F p 36%) | C1 (Yb f 98%) | 0.0001, 0.0001, 0.0000 | 0.0000 | 0.0001 | 0.0000 | forbidden |
| 2.567 | 2 | V1 (Co d 87% and F p 11%) | C3 (Ti d 87% and F p 11%) | 0.0062, 0.0001, 0.0035 | 0.0042 | 0.0001 | 0.0024 | weak |

At (0.333, 0.5, 0):

| ΔE (eV) | Spin | From | To | r² along x, y, z (Å²) | f along x | f along y | f along z | Kind |
| --- | --- | --- | --- | --- | --- | --- | --- | --- |
| 1.901 | 1 | V1 (Au d 74% and F p 19%) | C1 (Au d 68% and F p 23%) | 0.0019, 0.0000, 0.0001 | 0.0010 | 0.0000 | 0.0000 | forbidden |
| 1.948 | 2 | V1 (Co d 87% and F p 11%) | C1 (Yb f 98%) | 0.0000, 0.0000, 0.0001 | 0.0000 | 0.0000 | 0.0001 | forbidden |
| 1.986 | 2 | V2 (Co d 88% and F p 11%) | C1 (Yb f 98%) | 0.0000, 0.0002, 0.0001 | 0.0000 | 0.0001 | 0.0000 | forbidden |
| 2.189 | 1 | V2 (Co d 57% and F p 37%) | C1 (Au d 68% and F p 23%) | 0.0166, 0.0014, 0.0172 | 0.0095 | 0.0008 | 0.0099 | weak |
| 2.317 | 1 | V3 (Co d 65% and F p 30%) | C1 (Au d 68% and F p 23%) | 0.0018, 0.0003, 0.0009 | 0.0011 | 0.0002 | 0.0006 | weak |
| 2.355 | 1 | V4 (Au d 71% and F p 26%) | C1 (Au d 68% and F p 23%) | 0.0026, 0.0004, 0.0010 | 0.0016 | 0.0002 | 0.0006 | weak |
| 2.371 | 2 | V1 (Co d 87% and F p 11%) | C2 (Ti d 87% and F p 11%) | 0.0030, 0.0003, 0.0048 | 0.0019 | 0.0002 | 0.0030 | weak |
| 2.409 | 2 | V2 (Co d 88% and F p 11%) | C2 (Ti d 87% and F p 11%) | 0.0022, 0.0005, 0.0061 | 0.0014 | 0.0003 | 0.0039 | weak |
| 2.443 | 1 | V5 (Au d 74% and F p 22%) | C1 (Au d 68% and F p 23%) | 0.0024, 0.0007, 0.0049 | 0.0016 | 0.0004 | 0.0032 | weak |
| 2.550 | 2 | V3 (Au d 58% and F p 36%) | C1 (Yb f 98%) | 0.0001, 0.0003, 0.0000 | 0.0001 | 0.0002 | 0.0000 | forbidden |
| 2.556 | 1 | V6 (Au d 63% and F p 34%) | C1 (Au d 68% and F p 23%) | 0.0001, 0.0007, 0.0026 | 0.0000 | 0.0005 | 0.0017 | weak |
| 2.566 | 2 | V1 (Co d 87% and F p 11%) | C3 (Ti d 87% and F p 11%) | 0.0076, 0.0001, 0.0039 | 0.0052 | 0.0001 | 0.0027 | weak |

At Γ:

| ΔE (eV) | Spin | From | To | r² along x, y, z (Å²) | f along x | f along y | f along z | Kind |
| --- | --- | --- | --- | --- | --- | --- | --- | --- |
| 1.957 | 2 | V1 (Co d 88% and F p 10%) | C1 (Yb f 98%) | 0.0000, 0.0000, 0.0000 | 0.0000 | 0.0000 | 0.0000 | forbidden |
| 1.986 | 1 | V1 (Au d 72% and F p 18%) | C1 (Au d 69% and F p 23%) | 0.0057, 0.0000, 0.0050 | 0.0030 | 0.0000 | 0.0026 | weak |
| 2.006 | 2 | V2 (Co d 89%) | C1 (Yb f 98%) | 0.0000, 0.0000, 0.0001 | 0.0000 | 0.0000 | 0.0001 | forbidden |
| 2.232 | 1 | V2 (Co d 49%, F p 34% and Au d 13%) | C1 (Au d 69% and F p 23%) | 0.0127, 0.0001, 0.0167 | 0.0075 | 0.0001 | 0.0098 | weak |
| 2.328 | 1 | V3 (Co d 65% and F p 30%) | C1 (Au d 69% and F p 23%) | 0.0071, 0.0011, 0.0300 | 0.0043 | 0.0007 | 0.0184 | weak |
| 2.376 | 2 | V1 (Co d 88% and F p 10%) | C2 (Ti d 88% and F p 10%) | 0.0092, 0.0002, 0.0060 | 0.0057 | 0.0001 | 0.0037 | weak |
| 2.389 | 1 | V4 (Au d 71% and F p 25%) | C1 (Au d 69% and F p 23%) | 0.0019, 0.0007, 0.0004 | 0.0012 | 0.0004 | 0.0003 | weak |
| 2.425 | 2 | V2 (Co d 89%) | C2 (Ti d 88% and F p 10%) | 0.0057, 0.0000, 0.0006 | 0.0037 | 0.0000 | 0.0004 | weak |
| 2.450 | 1 | V5 (Au d 66% and F p 24%) | C1 (Au d 69% and F p 23%) | 0.0003, 0.0012, 0.0001 | 0.0002 | 0.0008 | 0.0001 | forbidden |
| 2.536 | 2 | V3 (Au d 58% and F p 36%) | C1 (Yb f 98%) | 0.0000, 0.0001, 0.0001 | 0.0000 | 0.0001 | 0.0001 | forbidden |
| 2.568 | 1 | V6 (Au d 44%, F p 33% and Co d 21%) | C1 (Au d 69% and F p 23%) | 0.0013, 0.0010, 0.0013 | 0.0009 | 0.0007 | 0.0009 | forbidden |
| 2.587 | 2 | V1 (Co d 88% and F p 10%) | C3 (Ti d 87% and F p 12%) | 0.0075, 0.0003, 0.0079 | 0.0051 | 0.0002 | 0.0054 | weak |

The lowest transition, at (0.5, 0, 0), goes from Au d 74% and F p 20% to Au d 68% and F p 22%. It is weak, with f = 0.003 along x. None of the transitions listed is allowed.

#### The spectrum

These are rows of VASP's imaginary part, every 0.1 eV and then every 0.5, on the 4×2×2 mesh, from just under the gap, before any shift.

```
  frequency dependent IMAGINARY DIELECTRIC FUNCTION (independent particle, no local field effects) density-density
     E(ev)      X         Y         Z
    1.600000    0.000005    0.000000    0.000000
    1.700000    0.000466    0.000009    0.000030
    1.800000    0.006657    0.000150    0.000659
    1.900000    0.019596    0.000730    0.004495
    2.000000    0.017355    0.001102    0.007926
    2.100000    0.033461    0.001155    0.025035
    2.200000    0.071451    0.003020    0.097833
    2.300000    0.074137    0.006355    0.114030
    2.400000    0.074158    0.009942    0.098487
    2.500000    0.061673    0.011187    0.065503
    2.600000    0.087904    0.012433    0.101634
    2.700000    0.080235    0.016976    0.148938
    2.800000    0.081767    0.026583    0.118713
    2.900000    0.131210    0.029223    0.193210
    3.000000    0.109193    0.031331    0.189930
    3.100000    0.057306    0.086121    0.094783
    3.200000    0.068361    0.146829    0.082798
    3.300000    0.101911    0.141774    0.079430
    3.400000    0.152751    0.199896    0.127806
    3.500000    0.236096    0.212287    0.260982
    3.600000    0.243131    0.290131    0.299336
    3.700000    0.230720    0.410213    0.260962
    3.800000    0.272708    0.363003    0.302999
    3.900000    0.369668    0.324006    0.446355
    4.000000    0.335810    0.347024    0.415467
    4.100000    0.341871    0.322459    0.407533
    4.200000    0.403225    0.335861    0.496359
    4.300000    0.296674    0.373632    0.416809
    4.400000    0.266358    0.456762    0.330977
    4.500000    0.337844    0.507701    0.381779
    4.600000    0.380859    0.507858    0.482970
    4.700000    0.353840    0.639104    0.535734
    4.800000    0.310756    0.532663    0.466487
    4.900000    0.324215    0.412968    0.408870
    5.000000    0.365154    0.453102    0.442771
    5.100000    0.420679    0.429973    0.571773
    5.200000    0.536144    0.480494    0.681002
    5.300000    0.674591    0.775760    0.764629
    5.400000    0.912519    1.064682    1.043478
    5.500000    1.300174    1.434733    1.539438
    5.600000    1.794639    1.942742    2.058538
    5.700000    2.473874    2.424885    2.752261
    5.800000    3.052510    2.744808    3.548273
    5.900000    3.149328    2.816427    4.012210
    6.000000    3.457190    2.952848    3.976625
    6.100000    3.785839    3.254870    3.888252
    6.200000    3.805080    3.421869    3.698312
    6.300000    3.378361    3.187356    3.246829
    6.400000    2.859344    2.767108    2.776794
    6.500000    2.729161    2.464404    2.570860
    6.600000    2.643587    2.295338    2.401254
    6.700000    2.342748    2.113008    2.289809
    6.800000    2.095430    1.919330    2.095187
    6.900000    1.881959    1.782449    1.767800
    7.000000    1.635641    1.727610    1.723363
    7.100000    1.466357    1.629521    1.633047
    7.200000    1.391260    1.577192    1.484048
    7.300000    1.289336    1.589916    1.456842
    7.400000    1.262765    1.597846    1.425525
    7.500000    1.241315    1.588360    1.324026
    7.600000    1.222679    1.578304    1.271399
    7.700000    1.208227    1.592239    1.256565
    7.800000    1.202049    1.590230    1.242841
    7.900000    1.204485    1.645699    1.274634
    8.000000    1.230619    1.659736    1.343898
    8.100000    1.339231    1.585235    1.415574
    8.200000    1.527265    1.583770    1.582091
    8.300000    1.560691    1.580236    1.770793
    8.400000    1.609321    1.609158    1.928518
    8.500000    1.570940    1.749391    2.003130
    8.600000    1.526713    1.838055    1.988321
    8.700000    1.620153    1.822236    1.999952
    8.800000    1.788157    1.815473    2.075539
    8.900000    1.881788    1.823851    2.180858
    9.000000    1.842479    1.842931    2.194575
    9.100000    1.884957    1.892356    2.190802
    9.200000    2.053458    1.910465    2.257362
    9.300000    2.181101    1.929087    2.290986
    9.400000    2.171051    1.912838    2.204791
    9.500000    2.200606    1.924426    2.038683
    9.600000    2.217236    2.087515    1.906170
    9.700000    2.173658    2.186385    1.960635
    9.800000    2.067347    2.214628    1.922018
    9.900000    1.929845    2.151153    1.858066
   10.000000    1.767928    2.049824    1.854874
   10.100000    1.750306    2.065580    1.926796
   10.200000    1.863851    1.931542    1.903921
   10.300000    1.926808    1.861182    1.877737
   10.400000    1.766979    1.791922    1.787287
   10.500000    1.611828    1.579849    1.579644
   10.600000    1.488855    1.291186    1.370792
   10.700000    1.534178    1.151927    1.185926
   10.800000    1.485435    1.171722    1.174235
   10.900000    1.282744    1.102844    1.156324
   11.000000    1.233486    1.053727    1.125982
   11.100000    1.171898    1.078694    1.039920
   11.200000    1.099416    1.117584    1.026186
   11.300000    1.091882    1.204455    1.057655
   11.400000    1.116143    1.171315    1.032268
   11.500000    1.092359    1.118220    1.037214
   11.600000    1.104598    1.115505    1.052787
   11.700000    1.098030    1.113753    1.030506
   11.800000    1.046725    1.112629    0.955637
   12.000000    1.091571    1.124026    1.009385
   12.500000    1.004424    0.942236    1.154067
   13.000000    0.913128    0.927409    0.953813
   13.500000    0.840959    0.901473    0.881707
   14.000000    0.873328    0.829470    0.833635
   14.500000    0.879659    0.784616    0.731636
   15.000000    0.834510    0.720338    0.697791
   15.500000    0.789945    0.746636    0.699495
   16.000000    0.733724    0.732712    0.723888
   16.500000    0.779408    0.774371    0.729812
   17.000000    0.791175    0.774967    0.771179
   17.500000    0.811192    0.868374    0.813201
   18.000000    0.856098    0.863034    0.825609
   18.500000    0.873161    0.871336    0.815524
   19.000000    0.826372    0.872671    0.881871
   19.500000    0.876350    0.900022    0.865110
   20.000000    0.888786    0.883046    0.879998
   20.500000    0.900845    0.866823    0.863068
   21.000000    0.896756    0.875069    0.881064
   21.500000    0.882392    0.857752    0.821505
   22.000000    0.904863    0.921631    0.891161
   22.500000    0.900545    0.887055    0.938798
   23.000000    0.879261    0.906265    0.888589
   23.500000    0.893623    0.900594    0.889049
```

Every transition under 30 eV was moved up by the 1.077 eV that brings the gap to HSE06's, with its dipole kept, and ε₁ was found again. That takes the mean static permittivity from 2.68 to 2.50, with principal values from 2.42 to 2.57.

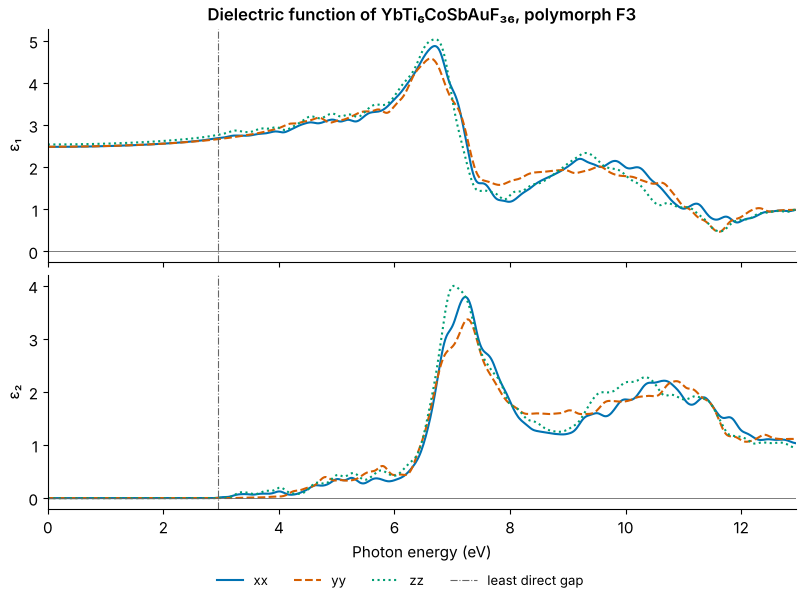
The real (top) and imaginary (bottom) diagonal parts of the dielectric tensor from independent transitions in r²SCAN+rVV10+U, moved up by 1.08 eV to HSE06's gap, smoothed by 0.05 eV.

The table gives the tensor that results, in the axes above, each value as a mean over 0.02 eV. The complex index is n + ik = √ε, the absorption coefficient is α = 4πk/λ, and the reflectance face on is |(√ε − 1)/(√ε + 1)|². In the table n, k and α are those of the mean of the tensor's diagonal, and R is the mean over its three principal polarisations.

| Energy (eV) | ε₁ xx | ε₁ yy | ε₁ zz | ε₁ xy | ε₁ xz | ε₁ yz | ε₂ xx | ε₂ yy | ε₂ zz | ε₂ xy | ε₂ xz | ε₂ yz | n | k | α (1/µm) | R (%) |
| --- | --- | --- | --- | --- | --- | --- | --- | --- | --- | --- | --- | --- | --- | --- | --- | --- |
| 0.0 | 2.48 | 2.49 | 2.54 | 0.04 | -0.02 | 0.05 | 0.00 | 0.00 | 0.00 | 0.00 | 0.00 | 0.00 | 1.582 | 0.000 | 0.00 | 5.1 |
| 0.5 | 2.49 | 2.49 | 2.55 | 0.04 | -0.02 | 0.05 | 0.00 | 0.00 | 0.00 | 0.00 | 0.00 | 0.00 | 1.584 | 0.000 | 0.00 | 5.1 |
| 1.0 | 2.50 | 2.50 | 2.56 | 0.04 | -0.02 | 0.05 | 0.00 | 0.00 | 0.00 | 0.00 | 0.00 | 0.00 | 1.588 | 0.000 | 0.00 | 5.2 |
| 1.5 | 2.52 | 2.53 | 2.59 | 0.04 | -0.02 | 0.05 | 0.00 | 0.00 | 0.00 | 0.00 | 0.00 | 0.00 | 1.596 | 0.000 | 0.00 | 5.3 |
| 2.0 | 2.56 | 2.56 | 2.62 | 0.05 | -0.03 | 0.05 | 0.00 | 0.00 | 0.00 | 0.00 | 0.00 | 0.00 | 1.607 | 0.000 | 0.00 | 5.4 |
| 2.1 | 2.57 | 2.57 | 2.63 | 0.05 | -0.03 | 0.05 | 0.00 | 0.00 | 0.00 | 0.00 | 0.00 | 0.00 | 1.610 | 0.000 | 0.00 | 5.5 |
| 2.2 | 2.58 | 2.58 | 2.65 | 0.05 | -0.03 | 0.06 | 0.00 | 0.00 | 0.00 | 0.00 | 0.00 | 0.00 | 1.613 | 0.000 | 0.00 | 5.5 |
| 2.3 | 2.59 | 2.59 | 2.66 | 0.05 | -0.03 | 0.06 | 0.00 | 0.00 | 0.00 | 0.00 | 0.00 | 0.00 | 1.616 | 0.000 | 0.00 | 5.5 |
| 2.4 | 2.60 | 2.60 | 2.67 | 0.05 | -0.03 | 0.06 | 0.00 | 0.00 | 0.00 | 0.00 | 0.00 | 0.00 | 1.619 | 0.000 | 0.00 | 5.6 |
| 2.5 | 2.61 | 2.61 | 2.68 | 0.05 | -0.03 | 0.06 | 0.00 | 0.00 | 0.00 | 0.00 | 0.00 | 0.00 | 1.623 | 0.000 | 0.00 | 5.6 |
| 2.6 | 2.63 | 2.62 | 2.70 | 0.06 | -0.03 | 0.06 | 0.00 | 0.00 | 0.00 | 0.00 | 0.00 | 0.00 | 1.627 | 0.000 | 0.00 | 5.7 |
| 2.7 | 2.64 | 2.63 | 2.72 | 0.06 | -0.04 | 0.06 | 0.00 | 0.00 | 0.00 | 0.00 | 0.00 | 0.00 | 1.632 | 0.000 | 0.00 | 5.8 |
| 2.8 | 2.66 | 2.65 | 2.73 | 0.06 | -0.04 | 0.06 | 0.00 | 0.00 | 0.00 | 0.00 | 0.00 | 0.00 | 1.637 | 0.000 | 0.00 | 5.8 |
| 2.9 | 2.69 | 2.66 | 2.76 | 0.06 | -0.04 | 0.06 | 0.00 | 0.00 | 0.00 | 0.00 | 0.00 | 0.00 | 1.643 | 0.000 | 0.00 | 5.9 |
| 3.0 | 2.70 | 2.68 | 2.78 | 0.06 | -0.05 | 0.07 | 0.02 | 0.00 | 0.01 | 0.00 | 0.01 | 0.00 | 1.649 | 0.003 | 0.08 | 6.0 |
| 3.1 | 2.72 | 2.69 | 2.82 | 0.07 | -0.07 | 0.07 | 0.02 | 0.00 | 0.01 | 0.00 | 0.00 | 0.00 | 1.656 | 0.003 | 0.08 | 6.1 |
| 3.2 | 2.76 | 2.71 | 2.87 | 0.07 | -0.09 | 0.07 | 0.04 | 0.00 | 0.04 | 0.00 | -0.03 | 0.00 | 1.667 | 0.008 | 0.26 | 6.3 |
| 3.3 | 2.75 | 2.73 | 2.87 | 0.07 | -0.07 | 0.07 | 0.07 | 0.00 | 0.11 | 0.01 | -0.07 | -0.01 | 1.669 | 0.019 | 0.62 | 6.3 |
| 3.4 | 2.75 | 2.75 | 2.84 | 0.07 | -0.03 | 0.08 | 0.08 | 0.01 | 0.11 | 0.01 | -0.08 | -0.01 | 1.667 | 0.020 | 0.68 | 6.3 |
| 3.5 | 2.75 | 2.77 | 2.83 | 0.07 | 0.00 | 0.10 | 0.07 | 0.01 | 0.09 | 0.01 | -0.06 | -0.02 | 1.669 | 0.017 | 0.60 | 6.3 |
| 3.6 | 2.79 | 2.80 | 2.88 | 0.07 | -0.01 | 0.11 | 0.07 | 0.01 | 0.07 | 0.01 | -0.05 | 0.00 | 1.680 | 0.014 | 0.53 | 6.4 |
| 3.7 | 2.79 | 2.83 | 2.93 | 0.08 | 0.02 | 0.10 | 0.09 | 0.01 | 0.11 | 0.00 | -0.06 | 0.00 | 1.688 | 0.021 | 0.79 | 6.6 |
| 3.8 | 2.81 | 2.86 | 2.91 | 0.10 | 0.05 | 0.11 | 0.08 | 0.02 | 0.15 | -0.01 | -0.01 | 0.00 | 1.691 | 0.025 | 0.95 | 6.6 |
| 3.9 | 2.85 | 2.89 | 2.94 | 0.12 | 0.03 | 0.12 | 0.09 | 0.03 | 0.13 | 0.01 | 0.03 | 0.01 | 1.701 | 0.024 | 0.94 | 6.7 |
| 4.0 | 2.85 | 2.93 | 2.95 | 0.12 | -0.02 | 0.12 | 0.14 | 0.03 | 0.22 | 0.01 | 0.03 | 0.02 | 1.705 | 0.038 | 1.52 | 6.8 |
| 4.1 | 2.82 | 2.99 | 2.86 | 0.14 | -0.03 | 0.13 | 0.09 | 0.04 | 0.16 | 0.03 | 0.00 | 0.01 | 1.701 | 0.028 | 1.18 | 6.7 |
| 4.2 | 2.89 | 3.05 | 2.94 | 0.15 | -0.02 | 0.15 | 0.06 | 0.11 | 0.09 | 0.07 | 0.01 | 0.05 | 1.720 | 0.025 | 1.05 | 7.0 |
| 4.3 | 2.96 | 3.03 | 3.00 | 0.13 | -0.05 | 0.13 | 0.07 | 0.14 | 0.08 | 0.09 | 0.02 | 0.06 | 1.732 | 0.028 | 1.24 | 7.2 |
| 4.4 | 3.02 | 3.08 | 3.10 | 0.12 | -0.07 | 0.14 | 0.12 | 0.16 | 0.08 | 0.10 | -0.01 | 0.05 | 1.751 | 0.034 | 1.51 | 7.5 |
| 4.5 | 3.06 | 3.09 | 3.20 | 0.09 | -0.07 | 0.15 | 0.16 | 0.20 | 0.15 | 0.10 | -0.04 | 0.07 | 1.766 | 0.048 | 2.20 | 7.7 |
| 4.6 | 3.06 | 3.14 | 3.21 | 0.11 | -0.01 | 0.14 | 0.25 | 0.22 | 0.28 | 0.06 | -0.09 | 0.10 | 1.773 | 0.071 | 3.29 | 7.8 |
| 4.7 | 3.03 | 3.19 | 3.15 | 0.15 | 0.04 | 0.12 | 0.23 | 0.32 | 0.29 | 0.11 | -0.01 | 0.10 | 1.769 | 0.079 | 3.78 | 7.8 |
| 4.8 | 3.09 | 3.11 | 3.20 | 0.10 | -0.02 | 0.12 | 0.24 | 0.42 | 0.26 | 0.18 | 0.01 | 0.11 | 1.772 | 0.087 | 4.25 | 7.9 |
| 4.9 | 3.14 | 3.04 | 3.29 | 0.05 | -0.02 | 0.12 | 0.29 | 0.34 | 0.33 | 0.13 | -0.02 | 0.11 | 1.779 | 0.091 | 4.50 | 8.0 |
| 5.0 | 3.11 | 3.11 | 3.24 | 0.08 | 0.01 | 0.12 | 0.38 | 0.33 | 0.46 | 0.14 | 0.01 | 0.13 | 1.779 | 0.110 | 5.56 | 8.0 |
| 5.1 | 3.08 | 3.11 | 3.19 | 0.03 | -0.05 | 0.10 | 0.32 | 0.34 | 0.40 | 0.14 | 0.04 | 0.13 | 1.771 | 0.100 | 5.16 | 7.9 |
| 5.2 | 3.15 | 3.17 | 3.27 | 0.05 | -0.09 | 0.10 | 0.37 | 0.33 | 0.43 | 0.09 | -0.03 | 0.14 | 1.791 | 0.105 | 5.51 | 8.2 |
| 5.3 | 3.07 | 3.23 | 3.21 | 0.08 | -0.01 | 0.10 | 0.39 | 0.34 | 0.49 | 0.12 | -0.06 | 0.13 | 1.785 | 0.114 | 6.11 | 8.1 |
| 5.4 | 3.11 | 3.31 | 3.19 | 0.08 | 0.01 | 0.13 | 0.28 | 0.39 | 0.39 | 0.14 | 0.01 | 0.15 | 1.793 | 0.099 | 5.40 | 8.2 |
| 5.5 | 3.24 | 3.33 | 3.33 | 0.08 | -0.03 | 0.11 | 0.28 | 0.47 | 0.33 | 0.19 | 0.05 | 0.20 | 1.820 | 0.099 | 5.52 | 8.6 |
| 5.6 | 3.31 | 3.32 | 3.46 | 0.03 | -0.09 | 0.08 | 0.35 | 0.50 | 0.40 | 0.21 | 0.02 | 0.21 | 1.837 | 0.114 | 6.47 | 8.9 |
| 5.7 | 3.31 | 3.39 | 3.50 | 0.01 | -0.05 | 0.09 | 0.38 | 0.53 | 0.51 | 0.20 | 0.00 | 0.25 | 1.848 | 0.127 | 7.37 | 9.1 |
| 5.8 | 3.35 | 3.33 | 3.47 | -0.03 | -0.12 | -0.04 | 0.34 | 0.64 | 0.53 | 0.22 | 0.07 | 0.33 | 1.844 | 0.137 | 8.04 | 9.2 |
| 5.9 | 3.47 | 3.27 | 3.52 | -0.08 | -0.20 | -0.16 | 0.31 | 0.49 | 0.45 | 0.17 | -0.04 | 0.20 | 1.853 | 0.112 | 6.69 | 9.1 |
| 6.0 | 3.61 | 3.47 | 3.69 | -0.05 | -0.16 | -0.12 | 0.34 | 0.42 | 0.41 | 0.16 | -0.11 | 0.09 | 1.897 | 0.103 | 6.24 | 9.7 |
| 6.1 | 3.75 | 3.59 | 3.90 | -0.09 | -0.13 | -0.06 | 0.37 | 0.45 | 0.47 | 0.16 | -0.14 | 0.07 | 1.939 | 0.112 | 6.90 | 10.4 |
| 6.2 | 3.94 | 3.77 | 4.06 | -0.12 | -0.11 | -0.03 | 0.44 | 0.42 | 0.60 | 0.10 | -0.21 | 0.06 | 1.985 | 0.123 | 7.73 | 11.1 |
| 6.3 | 4.13 | 4.11 | 4.21 | -0.08 | 0.01 | -0.01 | 0.56 | 0.53 | 0.69 | 0.06 | -0.24 | 0.05 | 2.043 | 0.146 | 9.32 | 12.0 |
| 6.4 | 4.35 | 4.33 | 4.49 | -0.04 | 0.05 | 0.07 | 0.72 | 0.85 | 0.81 | 0.07 | -0.15 | 0.03 | 2.103 | 0.188 | 12.19 | 13.0 |
| 6.5 | 4.61 | 4.46 | 4.83 | -0.06 | 0.01 | 0.15 | 0.99 | 1.14 | 1.14 | 0.09 | -0.17 | 0.12 | 2.168 | 0.251 | 16.56 | 14.1 |
| 6.6 | 4.80 | 4.60 | 5.00 | -0.07 | 0.12 | 0.12 | 1.40 | 1.54 | 1.66 | 0.03 | -0.24 | 0.23 | 2.218 | 0.346 | 23.16 | 15.3 |
| 6.7 | 4.91 | 4.55 | 5.05 | 0.01 | 0.27 | 0.08 | 1.94 | 2.06 | 2.20 | 0.04 | -0.08 | 0.29 | 2.247 | 0.460 | 31.20 | 16.4 |
| 6.8 | 4.76 | 4.28 | 4.98 | 0.01 | 0.12 | 0.02 | 2.63 | 2.52 | 2.93 | 0.09 | 0.12 | 0.41 | 2.244 | 0.600 | 41.37 | 17.5 |
| 6.9 | 4.21 | 3.86 | 4.47 | -0.01 | -0.05 | -0.25 | 3.11 | 2.77 | 3.69 | 0.14 | 0.00 | 0.48 | 2.172 | 0.734 | 51.35 | 18.1 |
| 7.0 | 3.85 | 3.59 | 3.59 | -0.07 | 0.05 | -0.47 | 3.19 | 2.83 | 4.04 | 0.11 | -0.13 | 0.24 | 2.080 | 0.806 | 57.21 | 18.0 |
| 7.1 | 3.56 | 3.42 | 2.91 | -0.08 | 0.16 | -0.44 | 3.56 | 3.02 | 3.95 | 0.10 | -0.02 | -0.07 | 2.014 | 0.871 | 62.70 | 18.3 |
| 7.2 | 2.92 | 3.06 | 2.38 | -0.06 | 0.05 | -0.21 | 3.81 | 3.32 | 3.86 | 0.02 | 0.07 | -0.25 | 1.922 | 0.954 | 69.61 | 18.7 |
| 7.3 | 2.18 | 2.43 | 1.82 | -0.01 | 0.02 | 0.05 | 3.74 | 3.39 | 3.61 | 0.04 | -0.05 | -0.17 | 1.778 | 1.008 | 74.58 | 18.6 |
| 7.4 | 1.64 | 1.90 | 1.45 | 0.05 | 0.15 | 0.10 | 3.24 | 3.10 | 3.13 | 0.00 | -0.02 | -0.02 | 1.617 | 0.976 | 73.21 | 17.2 |
| 7.5 | 1.63 | 1.69 | 1.44 | 0.18 | 0.12 | 0.10 | 2.80 | 2.68 | 2.71 | 0.13 | 0.12 | 0.11 | 1.540 | 0.886 | 67.35 | 14.9 |
| 7.6 | 1.59 | 1.67 | 1.45 | 0.08 | -0.01 | -0.03 | 2.72 | 2.42 | 2.54 | 0.32 | 0.18 | 0.21 | 1.512 | 0.847 | 65.24 | 13.9 |
| 7.7 | 1.34 | 1.62 | 1.40 | -0.09 | -0.11 | -0.14 | 2.59 | 2.26 | 2.37 | 0.33 | 0.08 | 0.11 | 1.460 | 0.824 | 64.28 | 13.3 |
| 7.8 | 1.21 | 1.57 | 1.34 | -0.17 | -0.10 | -0.10 | 2.26 | 2.06 | 2.27 | 0.24 | 0.02 | 0.03 | 1.408 | 0.780 | 61.70 | 12.2 |
| 7.9 | 1.21 | 1.60 | 1.19 | -0.15 | -0.10 | -0.05 | 2.06 | 1.88 | 2.01 | 0.22 | -0.05 | 0.03 | 1.364 | 0.726 | 58.16 | 11.0 |
| 8.0 | 1.16 | 1.68 | 1.35 | -0.23 | -0.03 | -0.03 | 1.82 | 1.77 | 1.73 | 0.25 | -0.08 | 0.04 | 1.351 | 0.656 | 53.19 | 9.5 |
| 8.1 | 1.24 | 1.70 | 1.44 | -0.32 | -0.01 | 0.00 | 1.59 | 1.71 | 1.72 | 0.16 | -0.05 | 0.08 | 1.357 | 0.616 | 50.55 | 8.8 |
| 8.2 | 1.37 | 1.75 | 1.41 | -0.30 | -0.02 | -0.03 | 1.45 | 1.61 | 1.60 | 0.06 | -0.05 | 0.14 | 1.356 | 0.573 | 47.60 | 7.9 |
| 8.3 | 1.45 | 1.83 | 1.52 | -0.27 | 0.03 | -0.08 | 1.37 | 1.58 | 1.47 | 0.04 | -0.07 | 0.13 | 1.374 | 0.536 | 45.09 | 7.3 |
| 8.4 | 1.56 | 1.87 | 1.60 | -0.28 | 0.04 | -0.09 | 1.27 | 1.59 | 1.45 | -0.01 | 0.01 | 0.13 | 1.395 | 0.516 | 43.94 | 7.1 |
| 8.5 | 1.66 | 1.88 | 1.61 | -0.24 | -0.03 | -0.13 | 1.26 | 1.60 | 1.40 | -0.07 | 0.01 | 0.12 | 1.404 | 0.505 | 43.54 | 7.0 |
| 8.6 | 1.73 | 1.89 | 1.68 | -0.18 | -0.02 | -0.15 | 1.24 | 1.59 | 1.31 | -0.08 | -0.04 | 0.09 | 1.415 | 0.487 | 42.45 | 6.8 |
| 8.7 | 1.78 | 1.91 | 1.78 | -0.15 | 0.01 | -0.13 | 1.22 | 1.58 | 1.27 | -0.07 | -0.04 | 0.07 | 1.431 | 0.474 | 41.79 | 6.7 |
| 8.8 | 1.85 | 1.92 | 1.87 | -0.12 | 0.04 | -0.15 | 1.21 | 1.60 | 1.25 | -0.05 | -0.01 | 0.10 | 1.449 | 0.466 | 41.59 | 6.8 |
| 8.9 | 1.92 | 1.94 | 1.98 | -0.16 | 0.00 | -0.22 | 1.20 | 1.60 | 1.24 | -0.02 | 0.03 | 0.06 | 1.468 | 0.458 | 41.34 | 6.9 |
| 9.0 | 2.02 | 1.93 | 2.09 | -0.17 | -0.04 | -0.22 | 1.21 | 1.66 | 1.29 | -0.05 | 0.03 | -0.02 | 1.493 | 0.465 | 42.41 | 7.2 |
| 9.1 | 2.12 | 1.85 | 2.18 | -0.16 | -0.08 | -0.17 | 1.24 | 1.64 | 1.35 | -0.08 | 0.01 | -0.06 | 1.506 | 0.469 | 43.21 | 7.4 |
| 9.2 | 2.22 | 1.88 | 2.28 | -0.16 | -0.11 | -0.13 | 1.39 | 1.58 | 1.44 | -0.10 | -0.03 | -0.08 | 1.535 | 0.478 | 44.61 | 7.8 |
| 9.3 | 2.15 | 1.91 | 2.35 | -0.12 | -0.12 | -0.09 | 1.55 | 1.58 | 1.63 | -0.13 | -0.09 | -0.07 | 1.549 | 0.512 | 48.25 | 8.3 |
| 9.4 | 2.09 | 1.94 | 2.31 | -0.07 | -0.10 | -0.09 | 1.56 | 1.58 | 1.81 | -0.11 | -0.16 | -0.04 | 1.549 | 0.534 | 50.83 | 8.6 |
| 9.5 | 2.04 | 2.02 | 2.20 | -0.08 | -0.04 | -0.09 | 1.62 | 1.63 | 1.96 | -0.06 | -0.22 | -0.06 | 1.549 | 0.561 | 53.98 | 9.0 |
| 9.6 | 1.99 | 2.01 | 2.04 | -0.11 | 0.07 | -0.08 | 1.55 | 1.78 | 2.00 | -0.07 | -0.21 | -0.05 | 1.533 | 0.580 | 56.40 | 9.2 |
| 9.7 | 2.09 | 1.89 | 1.98 | -0.13 | 0.10 | -0.10 | 1.54 | 1.84 | 1.98 | -0.09 | -0.12 | -0.06 | 1.527 | 0.585 | 57.53 | 9.2 |
| 9.8 | 2.16 | 1.83 | 1.96 | -0.12 | 0.02 | -0.09 | 1.66 | 1.83 | 2.01 | -0.13 | -0.09 | -0.13 | 1.531 | 0.598 | 59.40 | 9.5 |
| 9.9 | 2.12 | 1.79 | 1.93 | -0.11 | 0.02 | 0.00 | 1.83 | 1.81 | 2.10 | -0.15 | -0.21 | -0.14 | 1.530 | 0.626 | 62.78 | 9.9 |
| 10.0 | 1.98 | 1.79 | 1.81 | -0.11 | 0.18 | 0.04 | 1.87 | 1.82 | 2.19 | -0.19 | -0.24 | -0.08 | 1.511 | 0.649 | 65.78 | 10.2 |
| 10.1 | 1.97 | 1.78 | 1.69 | -0.05 | 0.25 | 0.05 | 1.84 | 1.85 | 2.18 | -0.26 | -0.12 | -0.04 | 1.496 | 0.653 | 66.87 | 10.2 |
| 10.2 | 2.01 | 1.74 | 1.63 | 0.06 | 0.22 | 0.04 | 1.92 | 1.91 | 2.21 | -0.29 | -0.06 | -0.03 | 1.498 | 0.672 | 69.43 | 10.6 |
| 10.3 | 1.95 | 1.68 | 1.52 | 0.22 | 0.23 | 0.07 | 2.10 | 1.91 | 2.28 | -0.23 | -0.04 | -0.01 | 1.488 | 0.705 | 73.60 | 11.2 |
| 10.4 | 1.76 | 1.63 | 1.31 | 0.27 | 0.23 | 0.08 | 2.19 | 1.93 | 2.27 | -0.04 | -0.01 | 0.05 | 1.451 | 0.734 | 77.32 | 11.6 |
| 10.5 | 1.64 | 1.60 | 1.16 | 0.15 | 0.27 | 0.07 | 2.16 | 1.91 | 2.18 | 0.11 | 0.00 | 0.13 | 1.417 | 0.736 | 78.28 | 11.4 |
| 10.6 | 1.53 | 1.65 | 1.07 | -0.01 | 0.33 | -0.04 | 2.21 | 1.95 | 1.99 | 0.08 | 0.09 | 0.18 | 1.397 | 0.733 | 78.71 | 11.3 |
| 10.7 | 1.37 | 1.60 | 1.17 | -0.01 | 0.31 | -0.13 | 2.22 | 2.12 | 1.91 | -0.04 | 0.23 | 0.14 | 1.392 | 0.748 | 81.13 | 11.5 |
| 10.8 | 1.19 | 1.42 | 1.12 | 0.04 | 0.20 | -0.16 | 2.15 | 2.19 | 1.96 | -0.02 | 0.33 | 0.08 | 1.357 | 0.773 | 84.66 | 11.8 |
| 10.9 | 1.08 | 1.25 | 1.05 | 0.05 | 0.10 | -0.18 | 2.05 | 2.22 | 1.91 | -0.02 | 0.38 | 0.02 | 1.318 | 0.780 | 86.20 | 11.8 |
| 11.0 | 0.99 | 1.05 | 1.04 | 0.05 | -0.07 | -0.16 | 1.89 | 2.11 | 1.85 | 0.02 | 0.39 | -0.02 | 1.272 | 0.766 | 85.44 | 11.5 |
| 11.1 | 1.06 | 1.03 | 1.06 | 0.02 | -0.19 | -0.16 | 1.75 | 2.05 | 1.87 | -0.01 | 0.31 | -0.04 | 1.268 | 0.747 | 84.00 | 11.1 |
| 11.2 | 1.15 | 0.87 | 0.96 | 0.09 | -0.23 | -0.14 | 1.76 | 2.05 | 1.93 | 0.03 | 0.19 | -0.09 | 1.254 | 0.763 | 86.64 | 11.6 |
| 11.3 | 1.11 | 0.77 | 0.84 | 0.02 | -0.26 | -0.12 | 1.89 | 1.90 | 1.88 | 0.09 | 0.13 | -0.11 | 1.225 | 0.773 | 88.48 | 11.9 |
| 11.4 | 0.89 | 0.71 | 0.73 | -0.01 | -0.28 | -0.08 | 1.90 | 1.85 | 1.88 | 0.05 | 0.01 | -0.16 | 1.185 | 0.791 | 91.42 | 12.4 |
| 11.5 | 0.77 | 0.55 | 0.54 | -0.02 | -0.18 | 0.00 | 1.74 | 1.76 | 1.74 | 0.07 | -0.06 | -0.15 | 1.113 | 0.785 | 91.53 | 12.5 |
| 11.6 | 0.74 | 0.44 | 0.48 | -0.05 | -0.16 | 0.06 | 1.57 | 1.52 | 1.54 | 0.08 | -0.09 | -0.11 | 1.048 | 0.737 | 86.66 | 11.7 |
| 11.7 | 0.83 | 0.52 | 0.48 | -0.11 | -0.07 | 0.06 | 1.49 | 1.24 | 1.32 | 0.04 | -0.12 | -0.03 | 1.023 | 0.659 | 78.18 | 9.8 |
| 11.8 | 0.81 | 0.72 | 0.64 | -0.08 | -0.03 | 0.02 | 1.54 | 1.15 | 1.17 | -0.02 | -0.06 | -0.01 | 1.048 | 0.615 | 73.55 | 8.4 |
| 11.9 | 0.67 | 0.77 | 0.73 | -0.05 | -0.03 | 0.02 | 1.44 | 1.17 | 1.17 | -0.02 | -0.06 | 0.00 | 1.043 | 0.604 | 72.83 | 8.1 |
| 12.0 | 0.72 | 0.81 | 0.75 | -0.05 | -0.02 | -0.01 | 1.25 | 1.09 | 1.15 | -0.01 | -0.04 | 0.02 | 1.037 | 0.561 | 68.26 | 7.1 |
| 12.1 | 0.78 | 0.92 | 0.76 | -0.07 | -0.02 | -0.04 | 1.23 | 1.05 | 1.11 | -0.02 | -0.03 | 0.01 | 1.053 | 0.537 | 65.87 | 6.5 |
| 12.2 | 0.80 | 0.99 | 0.81 | -0.05 | -0.03 | -0.07 | 1.15 | 1.08 | 1.02 | -0.05 | -0.02 | -0.02 | 1.062 | 0.511 | 63.14 | 5.9 |
| 12.3 | 0.87 | 1.04 | 0.91 | -0.03 | -0.05 | -0.04 | 1.09 | 1.14 | 1.04 | -0.04 | -0.02 | -0.07 | 1.091 | 0.500 | 62.28 | 5.6 |
| 12.4 | 0.94 | 1.00 | 0.91 | -0.03 | -0.05 | 0.00 | 1.10 | 1.21 | 1.05 | -0.04 | -0.06 | -0.05 | 1.099 | 0.510 | 64.06 | 5.8 |
| 12.5 | 0.94 | 0.93 | 0.94 | -0.02 | -0.02 | 0.01 | 1.11 | 1.15 | 1.03 | -0.04 | -0.06 | -0.03 | 1.091 | 0.503 | 63.76 | 5.7 |
| 12.6 | 0.97 | 0.97 | 0.96 | -0.02 | 0.00 | 0.01 | 1.09 | 1.12 | 1.04 | -0.01 | -0.05 | 0.00 | 1.100 | 0.493 | 62.98 | 5.4 |
| 12.7 | 0.97 | 0.98 | 0.96 | -0.05 | 0.01 | -0.02 | 1.11 | 1.11 | 1.05 | -0.01 | -0.03 | 0.01 | 1.101 | 0.493 | 63.52 | 5.5 |
| 12.8 | 0.95 | 0.99 | 0.93 | -0.06 | -0.01 | -0.03 | 1.09 | 1.12 | 1.01 | -0.05 | -0.02 | -0.01 | 1.095 | 0.491 | 63.70 | 5.4 |
| 12.9 | 0.97 | 0.99 | 0.98 | -0.05 | -0.01 | -0.02 | 1.04 | 1.11 | 0.95 | -0.06 | -0.03 | 0.01 | 1.096 | 0.470 | 61.50 | 5.0 |
| 13.0 | 1.03 | 0.97 | 1.06 | -0.04 | 0.00 | -0.07 | 1.06 | 1.15 | 0.97 | -0.08 | -0.02 | 0.00 | 1.115 | 0.475 | 62.58 | 5.1 |
| 13.5 | 0.99 | 0.98 | 1.11 | -0.02 | -0.02 | 0.01 | 1.00 | 0.95 | 1.12 | 0.01 | -0.06 | -0.02 | 1.113 | 0.460 | 62.91 | 4.8 |
| 14.0 | 1.01 | 1.03 | 0.92 | 0.03 | 0.03 | 0.06 | 0.92 | 0.89 | 0.97 | -0.09 | -0.08 | 0.01 | 1.082 | 0.429 | 60.86 | 4.3 |
| 14.5 | 1.02 | 1.01 | 0.93 | 0.05 | 0.05 | -0.01 | 0.88 | 0.90 | 0.91 | 0.01 | -0.03 | -0.01 | 1.077 | 0.417 | 61.27 | 4.0 |
| 15.0 | 1.05 | 0.99 | 0.95 | 0.03 | 0.07 | 0.05 | 0.90 | 0.86 | 0.81 | -0.03 | -0.01 | 0.01 | 1.076 | 0.397 | 60.36 | 3.7 |
| 15.5 | 1.04 | 1.00 | 0.98 | -0.01 | 0.06 | -0.02 | 0.90 | 0.81 | 0.74 | 0.00 | 0.04 | 0.03 | 1.073 | 0.379 | 59.59 | 3.4 |
| 16.0 | 1.05 | 1.03 | 1.02 | 0.01 | 0.01 | 0.00 | 0.86 | 0.74 | 0.71 | 0.03 | 0.04 | 0.01 | 1.079 | 0.356 | 57.74 | 3.0 |
| 16.5 | 1.09 | 1.16 | 1.09 | 0.01 | 0.00 | 0.00 | 0.77 | 0.72 | 0.70 | 0.01 | 0.04 | 0.02 | 1.106 | 0.331 | 55.30 | 2.7 |
| 17.0 | 1.10 | 1.13 | 1.12 | -0.03 | -0.01 | -0.03 | 0.75 | 0.73 | 0.75 | 0.02 | -0.01 | -0.01 | 1.109 | 0.335 | 57.75 | 2.7 |
| 17.5 | 1.13 | 1.19 | 1.17 | 0.00 | 0.03 | -0.02 | 0.78 | 0.77 | 0.70 | 0.01 | 0.00 | 0.01 | 1.128 | 0.334 | 59.17 | 2.8 |
| 18.0 | 1.15 | 1.23 | 1.19 | -0.03 | 0.02 | -0.03 | 0.80 | 0.76 | 0.77 | -0.02 | 0.00 | -0.01 | 1.143 | 0.340 | 61.95 | 2.9 |
| 18.5 | 1.17 | 1.19 | 1.15 | -0.01 | 0.03 | -0.01 | 0.81 | 0.87 | 0.81 | -0.03 | 0.01 | 0.00 | 1.142 | 0.364 | 68.26 | 3.2 |
| 19.0 | 1.19 | 1.17 | 1.19 | 0.00 | 0.00 | -0.04 | 0.84 | 0.85 | 0.80 | -0.03 | -0.01 | -0.03 | 1.147 | 0.362 | 69.75 | 3.2 |
| 19.5 | 1.14 | 1.15 | 1.15 | 0.00 | 0.00 | 0.00 | 0.88 | 0.85 | 0.80 | -0.02 | 0.00 | -0.01 | 1.133 | 0.372 | 73.58 | 3.3 |
| 20.0 | 1.06 | 1.09 | 1.14 | 0.02 | 0.02 | 0.00 | 0.84 | 0.88 | 0.86 | 0.00 | 0.01 | -0.02 | 1.115 | 0.385 | 78.01 | 3.5 |
| 20.5 | 1.10 | 1.07 | 1.08 | 0.00 | 0.03 | 0.01 | 0.87 | 0.90 | 0.87 | -0.01 | 0.00 | -0.01 | 1.114 | 0.396 | 82.26 | 3.7 |
| 21.0 | 1.05 | 1.02 | 1.06 | 0.00 | 0.02 | -0.01 | 0.90 | 0.90 | 0.88 | -0.02 | 0.01 | -0.02 | 1.099 | 0.406 | 86.51 | 3.8 |
| 21.5 | 1.01 | 1.01 | 1.02 | 0.01 | 0.00 | -0.01 | 0.90 | 0.87 | 0.87 | 0.02 | 0.05 | 0.02 | 1.086 | 0.405 | 88.27 | 3.8 |
| 22.0 | 1.02 | 0.99 | 1.00 | -0.02 | 0.01 | -0.02 | 0.88 | 0.87 | 0.89 | 0.01 | 0.03 | 0.00 | 1.081 | 0.408 | 90.90 | 3.8 |
| 22.5 | 0.95 | 0.98 | 0.97 | -0.01 | -0.01 | 0.01 | 0.90 | 0.87 | 0.83 | 0.01 | 0.02 | -0.01 | 1.063 | 0.407 | 92.71 | 3.8 |
| 23.0 | 0.95 | 0.93 | 1.00 | 0.00 | -0.03 | 0.01 | 0.90 | 0.94 | 0.88 | -0.02 | 0.01 | -0.01 | 1.068 | 0.423 | 98.66 | 4.1 |
| 23.5 | 0.87 | 0.90 | 0.95 | -0.01 | -0.04 | -0.02 | 0.92 | 0.89 | 0.93 | 0.00 | -0.01 | -0.02 | 1.047 | 0.437 | 104.06 | 4.4 |
| 24.0 | 0.86 | 0.85 | 0.86 | -0.01 | 0.02 | -0.01 | 0.88 | 0.92 | 0.90 | 0.00 | 0.00 | -0.03 | 1.025 | 0.438 | 106.52 | 4.5 |
| 24.5 | 0.82 | 0.84 | 0.82 | 0.01 | -0.01 | -0.02 | 0.90 | 0.90 | 0.90 | -0.01 | -0.02 | -0.03 | 1.012 | 0.445 | 110.45 | 4.7 |
| 25.0 | 0.84 | 0.78 | 0.78 | 0.00 | -0.01 | 0.02 | 0.88 | 0.88 | 0.91 | 0.00 | -0.02 | -0.03 | 0.998 | 0.446 | 112.97 | 4.7 |

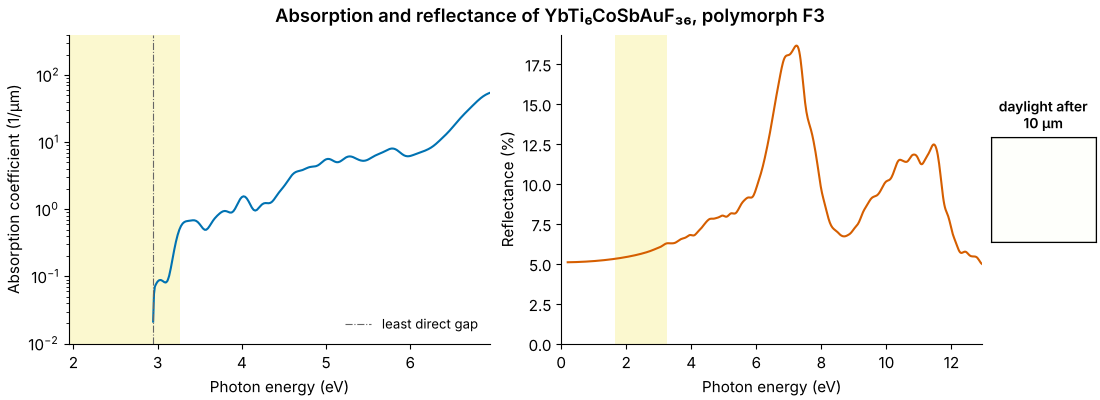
The absorption coefficient of the mean permittivity (left), and the reflectance face on as a mean over polarisations, smoothed by 0.05 eV (middle), moved up by 1.08 eV to HSE06's gap. Yellow marks the visible range. The square is the colour of daylight after 10 µm of the crystal, with no loss to reflection.

Daylight that has passed 10 µm of the crystal has the CIELAB coordinates L* 100, a* -1, b* 2, which is colourless. With no shift it has L* 45, a* 64, b* 71, which is red. Daylight and the eye are the CIE's standards, D65 and the observer of 1931. Excitons, which are left out, absorb below the gap, and so could colour it.

These are the most prominent peaks of the mean ε₂ between bands below 13 eV, after smoothing by 0.1 eV. The shares are those of the transitions within 0.25 eV of each, by the shells on which they start and end.

| Energy (eV) | ε₂ | Largest shares |
| --- | --- | --- |
| 7.20 | 3.56 | F p → Ti d 73% and F p → F p 12% |
| 10.40 | 2.10 | F p → Ti d 56% and F p → F p 15% |

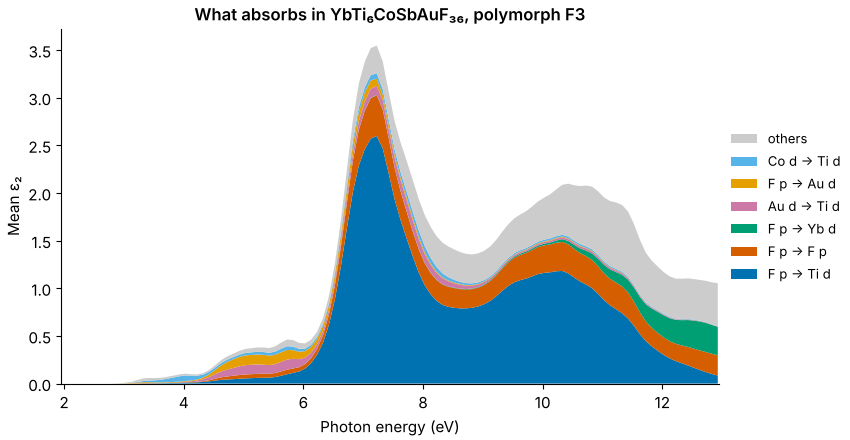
The mean ε₂, moved up by 1.08 eV to HSE06's gap, smoothed by 0.1 eV and split by the shells on which its transitions start and end. The shares are those at the coarser mesh's points, by the states' weights in the atoms' spheres.

#### Energy loss and films

A fast electron loses energy in proportion to −Im(1/ε), which peaks at a plasmon, where ε₁ passes through zero. A peak at which ε₁ stays far from zero comes from transitions between bands, and the main plasmon can lie above the range shown. Local fields, which are left out, move such peaks, and transitions above 30 eV count here only by their static part. The curve is highest near the end of its range, and isn't reliable there, since local fields can damp such a rise strongly and the calculated bands are running out.

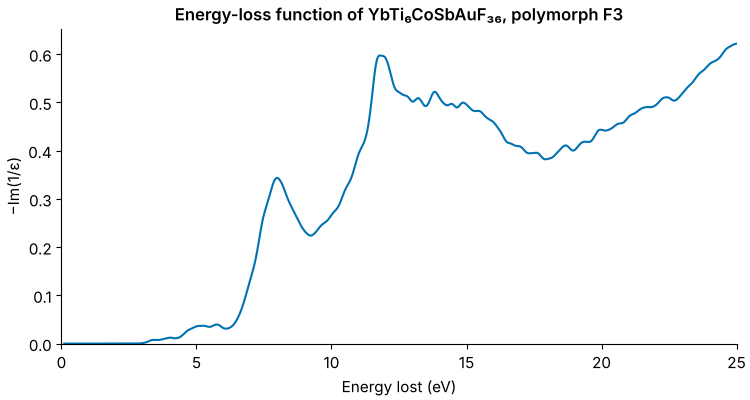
The loss function of the mean permittivity, as fast electrons would see it at small angles, moved up by 1.08 eV to HSE06's gap, smoothed by 0.1 eV.

| Peak (eV) | −Im(1/ε) | ε₁ there | ε₂ there |
| --- | --- | --- | --- |
| 7.98 | 0.34 | 1.38 | 1.80 |
| 11.80 | 0.60 | 0.72 | 1.29 |

A free-standing film of thickness d passes the share |(1 − r²) e^(iδ) / (1 − r² e^(2iδ))|² of the light, with r = (√ε − 1)/(√ε + 1) and δ = 2π √ε d/λ. The table gives it in %, for the mean permittivity.

| Wavelength (nm) | 50 nm | 200 nm | 1000 nm |
| --- | --- | --- | --- |
| 193 | 43.3 | 5.5 | 0.0 |
| 248 | 64.1 | 29.2 | 0.3 |
| 355 | 75.8 | 84.5 | 44.9 |
| 405 | 79.5 | 80.1 | 85.8 |
| 486 | 83.9 | 83.7 | 85.0 |
| 589 | 87.7 | 98.0 | 80.6 |
| 656 | 89.6 | 99.9 | 97.3 |
| 1064 | 95.5 | 82.7 | 100.0 |
| 1550 | 97.8 | 82.6 | 99.5 |
| 2500 | 99.1 | 89.6 | 88.9 |

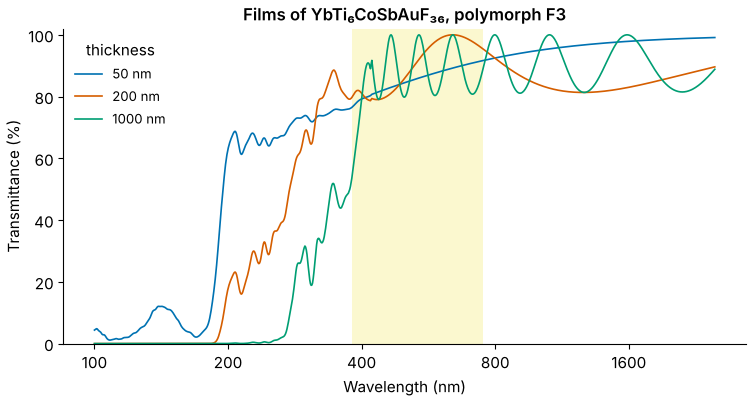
The transmittance of free-standing films of fine grains, with their interference fringes, moved up by 1.08 eV to HSE06's gap. Yellow marks the visible range.

#### Refractive index

Under the gap the principal indices are the roots of the tensor's eigenvalues, and the birefringence is the greatest less the least. The lattice's part, which lowers the index in the infrared, is left out.

| Wavelength (nm) | Least | Middle | Greatest | Mean | Birefringence |
| --- | --- | --- | --- | --- | --- |
| 486 | 1.592 | 1.633 | 1.650 | 1.625 | 0.058 |
| 589 | 1.580 | 1.616 | 1.633 | 1.610 | 0.053 |
| 656 | 1.575 | 1.610 | 1.626 | 1.604 | 0.051 |
| 1064 | 1.564 | 1.595 | 1.611 | 1.590 | 0.047 |
| 1550 | 1.560 | 1.591 | 1.606 | 1.586 | 0.046 |
| 2500 | 1.558 | 1.589 | 1.604 | 1.584 | 0.046 |
| 5000 | 1.557 | 1.588 | 1.603 | 1.583 | 0.045 |

The Abbe number is (n₅₈₉ − 1)/(n₄₈₆ − n₆₅₆) = 0.6095/0.02127 = 29. Infrared phonons and excitons, which are missing, would both lower it.

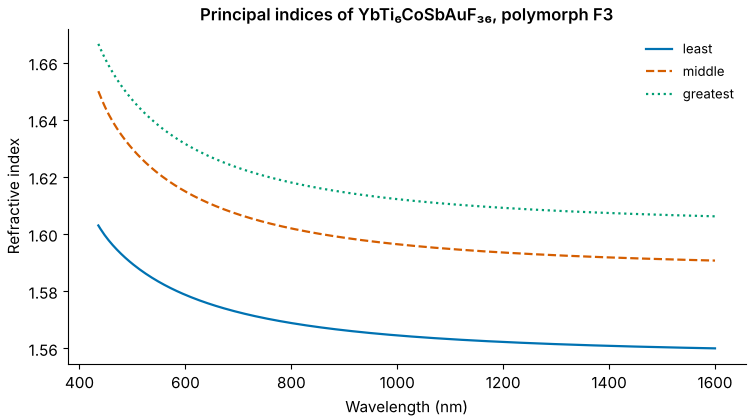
The three principal refractive indices where the crystal doesn't absorb by direct transitions, moved up by 1.08 eV to HSE06's gap. The lattice's part is left out.

Up to 2.21 eV the mean permittivity fits Sellmeier's form n² = 1.8156 + 0.6885 λ²/(λ² − 0.03892), with λ in µm, and misses by 2.9e-05 as a root mean square. From it come the group index, n − λ dn/dλ, and the dispersion of the group velocity, λ³/(2πc²) d²n/dλ². The lattice's part, which turns the dispersion negative in the infrared, is left out.

| Wavelength (nm) | Index | Group index | Dispersion (fs²/mm) |
| --- | --- | --- | --- |
| 589 | 1.610 | 1.671 | 220 |
| 656 | 1.604 | 1.651 | 184 |
| 1064 | 1.590 | 1.606 | 94 |
| 1550 | 1.586 | 1.593 | 61 |
| 2500 | 1.584 | 1.587 | 37 |

#### As a solar absorber

A film of thickness d with a mirror behind it absorbs the share 1 − exp(−2αd) of each energy in the standard spectrum AM1.5G (ASTM G173, 1000 W/m²), which gives its short-circuit current J. Its dark current is taken as the emission of a perfect absorber with its gap of 2.0593 eV, without spin–orbit coupling, at 300 K: J₀ = 2πq (kT)³ (x² + 2x + 2) exp(−x)/(h³c²) = 4.53e-29 mA/cm², with q the electron's charge and x the gap over kT. So a weak edge lowers the current, and isn't allowed to raise the open-circuit voltage, V = kT ln(J/J₀ + 1)/q. The efficiency is the greatest power on the diode's curve, J × V × the fill factor, over the sunlight's. All the sunlight above the gap would give 13.3 mA/cm² and 21.5%, which is Shockley and Queisser's limit. Defects, reflection and transport are left out.

| Thickness (nm) | J (mA/cm²) | Share of the light above the gap (%) | V (V) | Fill factor | Efficiency (%) |
| --- | --- | --- | --- | --- | --- |
| 50 | 0.08 | 1 | 1.621 | 0.919 | 0.1 |
| 100 | 0.15 | 1 | 1.638 | 0.920 | 0.2 |
| 200 | 0.28 | 2 | 1.654 | 0.920 | 0.4 |
| 500 | 0.59 | 4 | 1.674 | 0.921 | 0.9 |
| 1000 | 0.94 | 7 | 1.686 | 0.922 | 1.5 |
| 2000 | 1.30 | 10 | 1.694 | 0.922 | 2.0 |
| 5000 | 1.70 | 13 | 1.701 | 0.922 | 2.7 |

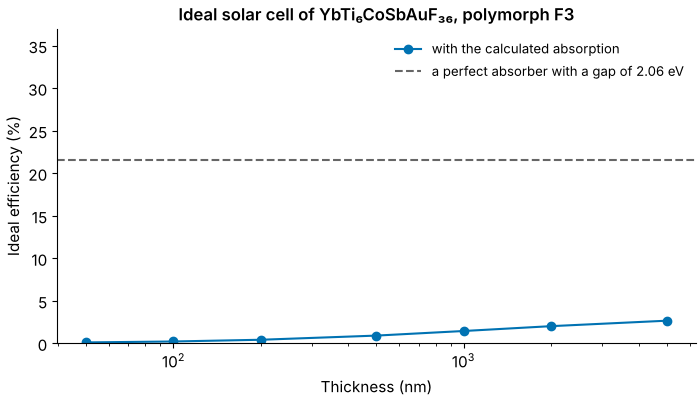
An ideal solar cell's efficiency against the film's thickness, with two passes of the light and a perfect absorber's dark current.

#### Error bars

Each value was found again from the coarser mesh's spectrum, and with the gap raised by its own error bar. Its error bar is the root of the sum of the two changes' squares. That covers the sampling of the Brillouin zone alone. The last column has each value with r²SCAN+rVV10+U's own gap. Neither covers excitons, local fields or the lattice's motion.

|  | Finer mesh | Coarser mesh | Gap raised by its error bar | ± | Shifted by 1.47 eV | With no shift |
| --- | --- | --- | --- | --- | --- | --- |
| Mean electronic permittivity after the shift | 2.504 | 2.506 | 2.502 | 0.003 | 2.449 | 2.684 |
| Least principal permittivity | 2.425 | 2.427 | 2.423 | 0.003 | 2.376 | 2.583 |
| Greatest principal permittivity | 2.568 | 2.572 | 2.565 | 0.004 | 2.509 | 2.763 |
| Mean index at 589 nm | 1.6095 | 1.6104 | 1.6086 | 0.0013 | 1.5879 | – |
| Birefringence at 589 nm without local fields | 0.0532 | 0.0539 | 0.0530 | 0.0007 | 0.0487 | – |
| Abbe number | 28.7 | 28.5 | 28.9 | 0.3 | 34.2 | – |
| Energy at which absorption first reaches 1 per µm (eV) | 3.915 | 3.923 | 3.930 | 0.017 | 4.150 | 2.898 |
| Absorption 0.5 eV above the least direct gap (1/µm) | 0.68 | 0.73 | 0.68 | 0.05 | 0.76 | 0.46 |
| Absorption 1 eV above the least direct gap (1/µm) | 1.19 | 1.14 | 1.20 | 0.05 | 1.32 | 0.85 |
| Ideal solar efficiency of a 500 nm film (%) | 0.92 | 0.96 | 0.89 | 0.05 | 0.35 | 3.23 |
| Ideal solar efficiency of a 2 µm film (%) | 2.03 | 2.08 | 1.96 | 0.08 | 0.80 | 6.93 |
| Solar limit of a perfect absorber with the same gap (%) | 21.54 | 21.54 | 21.18 | 0.36 | 13.40 | 31.42 |
| Reflectance at 589 nm (%) | 5.46 | 5.47 | 5.44 | 0.02 | 5.16 | 6.66 |

The error bar of HSE06's gaps is the 0.0169 eV between its two meshes, and covers the mesh alone.

#### Limits

The least gap is 0.89 eV under the least direct one, and absorption between the two, which needs a phonon, a turned spin or both, is left out.

HSE06's own direct gap is as low as 2.85 eV at its few points, so the single shift's 2.95 eV is too high.

The filling of the f shell comes from one start, and other fillings weren't searched here.

The shift rests on HSE06. Another hybrid can give another gap, which the error bars don't cover.

Local fields differ between the axes, so they can change the birefringence by far more than its error bar here. A self-consistent response to a field includes them, and this spectrum doesn't.

Gaussians at a few k-points give the absorption just above the edge as separate bumps, and what they spill under the least direct gap is cut from ε₂ but kept in ε₁. So the onset and any thin film's efficiency are rough.

Transitions within an open shell (d–d or f–f), which are weak but can set a crystal's colour, aren't described by independent electrons. Nor are the multiplets and the pull of a hole left in such a shell, so an edge that starts on one is rough.

The shift is matched to the least gap, whose edges have opposite spins in HSE06, but light keeps an electron's spin. HSE06's own least direct gap within one spin is 2.85 eV at its few points, against 2.95 eV after that shift. That gap is in spin 2, but the spectrum starts in spin 1, whose gap in HSE06 is 3.38 eV, so neither shift is sure for the onset, colour or solar efficiency. These are HSE06's levels at that gap.

```
 spin component 2
 k-point     4 :       0.3333    0.5000    0.0000
  band No.  band energies     occupation
    197      -0.2179      1.00000
    198      -0.1817      1.00000
    199       2.6633      0.00000
    200       3.1787      0.00000
```

That gap is 2.6633 − (−0.1817) = 2.845 eV, so the shift that matches it is 2.845 − 1.869 = 0.98 eV. The same spectrum was read again with that shift. The other tables and the pictures keep the first one.

| Quantity | Matched to the least gap | Matched to the least direct gap |
| --- | --- | --- |
| Shift (eV) | 1.08 | 0.98 |
| Least direct gap (eV) | 2.95 | 2.85 |
| Energy at which absorption first reaches 1 per µm (eV) | 3.91 | 3.82 |
| Mean permittivity | 2.50 | 2.52 |
| Mean index at 589 nm | 1.610 | 1.616 |
| Ideal solar efficiency of a 500 nm film (%) | 0.9 | 1.2 |
| Ideal solar efficiency of a 2 µm film (%) | 2.0 | 2.6 |
| Colour of daylight after 10 µm (CIELAB) | L* 100, a* −1, b* 2 | L* 100, a* −4, b* 7 |



Not in the ±: the run with spin–orbit coupling ended with another net spin moment than the run without it (4.1 μB against 3.0), so the gap's change includes a change of the spins, and is unreliable.

Further known sources of error: the limited number of empty bands.

## Carrier masses of YbTi6CoSbAuF36 (F3)

The bands are VASP's, in r²SCAN, with a Hubbard U where the polymorph has one.

The values are those of one ordering, F3-1, which stands for 96% of the polymorph at 300 K. The other orderings are left out, and so is the scattering by disorder.

### The bands

The cell, in Å, is the one relaxed in r²SCAN+rVV10, with 46 atoms. Tensors below are in its Cartesian frame, directions in square brackets are the nearest short multiples of its vectors, within 8°, and k-points are fractions of its reciprocal vectors.

```
    5.1948     0.0006     0.0143
   -1.0155    10.4659    -0.0025
   -1.8912    -5.0206    11.3596
```

The density was found in r²SCAN+U without spin–orbit coupling, in VASP, with plane waves to 500 eV on a 5×3×3 mesh. rVV10, which serves the forces, is left out. The density didn't settle in a first try, of 100 steps, which the time below includes. U − J is 3.7 eV on Co d, as fixed by matching half of HSE06's gap in this compound; 5 eV on Yb f, as fixed by matching HSE06's moment in this compound. The moments were started opposed, as in the lowest of the calculated orders that fit this cell, and the cell ended with 3.0 μB. That state is kept at every temperature. That parts the two spins' edges by 911 meV for holes and 953 meV for electrons. Once heat disorders the moments both spins would count alike, which can double a band's effective density of states and add up to (k/e) ln 2 to the size of its Seebeck coefficient.

VASP printed these iterations, with the energy, its change and the residuals:

```
       N       E                     dE             d eps       ncg     rms          rms(c)
DAV:   1     0.886573507517E+04    0.88657E+04   -0.17744E+05 39015   0.671E+03
DAV:   2     0.189146494434E+04   -0.69743E+04   -0.64321E+04 45525   0.185E+03
DAV:   3    -0.227553760334E+03   -0.21190E+04   -0.19663E+04 46920   0.720E+02
DAV:   4    -0.653720696048E+03   -0.42617E+03   -0.41482E+03 46500   0.344E+02
DAV:   5    -0.706055734934E+03   -0.52335E+02   -0.51458E+02 46920   0.129E+02
DAV:   6    -0.713713474457E+03   -0.76577E+01   -0.75259E+01 45960   0.445E+01    0.495E+02
DAV:   7    -0.536620256455E+03    0.17709E+03   -0.72423E+01 42210   0.574E+01    0.292E+02
DAV:   8    -0.500210218563E+03    0.36410E+02   -0.54967E+01 45795   0.626E+01    0.580E+01
DAV:   9    -0.493898215293E+03    0.63120E+01   -0.19914E+01 45915   0.307E+01    0.455E+01
DAV:  10    -0.486845340181E+03    0.70529E+01   -0.13442E+01 46920   0.195E+01    0.646E+01
DAV:  11    -0.483138776941E+03    0.37066E+01   -0.88402E+00 46065   0.176E+01    0.603E+01
DAV:  12    -0.479813356891E+03    0.33254E+01   -0.25234E+00 46665   0.124E+01    0.580E+01
DAV:  13    -0.477127491529E+03    0.26859E+01   -0.16967E+00 45225   0.128E+01    0.513E+01
DAV:  14    -0.474234919366E+03    0.28926E+01   -0.50394E+00 44805   0.350E+01    0.347E+01
DAV:  15    -0.474327762769E+03   -0.92843E-01   -0.27220E+00 45795   0.395E+01    0.295E+01
DAV:  16    -0.475036712899E+03   -0.70895E+00   -0.10047E+00 46845   0.174E+01    0.275E+01
DAV:  17    -0.474956316815E+03    0.80396E-01   -0.18931E+00 41430   0.816E+01    0.209E+01
DAV:  18    -0.475145166772E+03   -0.18885E+00   -0.20377E+00 43785   0.652E+01    0.295E+01
DAV:  19    -0.475016540626E+03    0.12863E+00   -0.96358E-01 45165   0.119E+01    0.320E+01
DAV:  20    -0.475638732903E+03   -0.62219E+00   -0.27542E-01 46365   0.193E+01    0.306E+01
DAV:  21    -0.475633513198E+03    0.52197E-02   -0.10415E-01 46635   0.178E+00    0.303E+01
DAV:  22    -0.475660774811E+03   -0.27262E-01   -0.13269E-02 44925   0.956E-01    0.303E+01
DAV:  23    -0.475725071868E+03   -0.64297E-01   -0.23792E-01 36450   0.332E+01    0.282E+01
DAV:  24    -0.475991575630E+03   -0.26650E+00   -0.16653E+00 43110   0.606E+01    0.251E+01
DAV:  25    -0.476110385947E+03   -0.11881E+00   -0.77441E-01 44415   0.639E+00    0.295E+01
DAV:  26    -0.476262362761E+03   -0.15198E+00   -0.58033E-02 46155   0.366E+00    0.357E+01
DAV:  27    -0.476161631468E+03    0.10073E+00   -0.11706E-01 39975   0.285E+00    0.363E+01
DAV:  28    -0.476061360489E+03    0.10027E+00   -0.26666E-02 44730   0.276E+00    0.346E+01
DAV:  29    -0.476190991044E+03   -0.12963E+00   -0.54561E-02 41670   0.508E+00    0.362E+01
DAV:  30    -0.475881605569E+03    0.30939E+00   -0.86164E-01 38910   0.292E+01    0.330E+01
DAV:  31    -0.476017153711E+03   -0.13555E+00   -0.45532E-01 44460   0.400E+00    0.332E+01
DAV:  32    -0.476007923924E+03    0.92298E-02   -0.33690E-02 45765   0.109E+00    0.337E+01
DAV:  33    -0.476005297180E+03    0.26267E-02   -0.44756E-03 42960   0.734E-01    0.336E+01
DAV:  34    -0.476028475924E+03   -0.23179E-01   -0.27553E-03 37350   0.112E+00    0.322E+01
DAV:  35    -0.476029533940E+03   -0.10580E-02   -0.76792E-04 32355   0.237E-01    0.321E+01
DAV:  36    -0.476024596744E+03    0.49372E-02   -0.53940E-04 25920   0.131E+00    0.319E+01
DAV:  37    -0.475979052974E+03    0.45544E-01   -0.53824E-02 43920   0.926E+00    0.302E+01
DAV:  38    -0.476004046325E+03   -0.24993E-01   -0.24334E-02 45075   0.145E+00    0.291E+01
DAV:  39    -0.475996878932E+03    0.71674E-02   -0.90585E-03 40725   0.126E+00    0.286E+01
DAV:  40    -0.475992186155E+03    0.46928E-02   -0.18527E-02 35550   0.120E+00    0.281E+01
DAV:  41    -0.476011224592E+03   -0.19038E-01   -0.76101E-03 40515   0.983E-01    0.279E+01
DAV:  42    -0.476018545825E+03   -0.73212E-02   -0.11760E-03 29460   0.904E-01    0.280E+01
DAV:  43    -0.476015904852E+03    0.26410E-02   -0.11413E-03 31485   0.117E+00    0.280E+01
DAV:  44    -0.476027055813E+03   -0.11151E-01   -0.21432E-02 25350   0.118E+00    0.283E+01
DAV:  45    -0.476047342070E+03   -0.20286E-01   -0.18068E-02 37395   0.160E+00    0.285E+01
DAV:  46    -0.476045947094E+03    0.13950E-02   -0.18333E-03 30645   0.365E-01    0.286E+01
DAV:  47    -0.476127147675E+03   -0.81201E-01   -0.14425E-02 40965   0.351E+00    0.281E+01
DAV:  48    -0.476213321673E+03   -0.86174E-01   -0.72681E-02 45465   0.432E+00    0.264E+01
DAV:  49    -0.476284355642E+03   -0.71034E-01   -0.11651E-01 42975   0.625E+00    0.254E+01
DAV:  50    -0.476314236422E+03   -0.29881E-01   -0.14803E-02 46185   0.229E+00    0.251E+01
DAV:  51    -0.476322087904E+03   -0.78515E-02   -0.53121E-03 43920   0.159E+00    0.251E+01
DAV:  52    -0.476385007682E+03   -0.62920E-01   -0.88820E-03 43335   0.195E+00    0.235E+01
DAV:  53    -0.476405177102E+03   -0.20169E-01   -0.41551E-03 44250   0.146E+00    0.233E+01
DAV:  54    -0.476404166658E+03    0.10104E-02   -0.11632E-03 35025   0.205E-01    0.232E+01
DAV:  55    -0.476403421844E+03    0.74481E-03   -0.74062E-05 17760   0.107E-01    0.232E+01
DAV:  56    -0.476404849816E+03   -0.14280E-02   -0.42604E-04 21105   0.508E-01    0.226E+01
DAV:  57    -0.476437377329E+03   -0.32528E-01   -0.10980E-01 37905   0.176E+01    0.198E+01
DAV:  58    -0.476447028287E+03   -0.96510E-02   -0.52323E-02 44520   0.245E+00    0.200E+01
DAV:  59    -0.476454189081E+03   -0.71608E-02   -0.55682E-03 41325   0.255E+00    0.193E+01
DAV:  60    -0.476457677669E+03   -0.34886E-02   -0.16218E-02 43815   0.216E+00    0.180E+01
DAV:  61    -0.476455111363E+03    0.25663E-02   -0.27491E-02 36810   0.386E+00    0.172E+01
DAV:  62    -0.476572807645E+03   -0.11770E+00   -0.34064E-01 44745   0.193E+01    0.804E+00
DAV:  63    -0.476612162999E+03   -0.39355E-01   -0.60249E-02 45525   0.636E+00    0.714E+00
DAV:  64    -0.476591434242E+03    0.20729E-01   -0.27002E-02 45240   0.204E+00    0.680E+00
DAV:  65    -0.476525135068E+03    0.66299E-01   -0.15657E-02 45435   0.329E+00    0.720E+00
DAV:  66    -0.476455635444E+03    0.69500E-01   -0.14031E-02 45510   0.418E+00    0.748E+00
DAV:  67    -0.476409083074E+03    0.46552E-01   -0.15472E-02 43260   0.808E+00    0.652E+00
DAV:  68    -0.476372592043E+03    0.36491E-01   -0.36866E-02 45870   0.570E+00    0.537E+00
DAV:  69    -0.476348517855E+03    0.24074E-01   -0.32486E-02 46260   0.439E+00    0.426E+00
DAV:  70    -0.476298106680E+03    0.50411E-01   -0.29957E-02 45480   0.534E+00    0.391E+00
DAV:  71    -0.476290433067E+03    0.76736E-02   -0.15282E-02 45255   0.162E+00    0.393E+00
DAV:  72    -0.476185419046E+03    0.10501E+00   -0.28143E-01 43845   0.233E+01    0.394E+00
DAV:  73    -0.476206872961E+03   -0.21454E-01   -0.11620E-01 40620   0.124E+00    0.374E+00
DAV:  74    -0.476209695376E+03   -0.28224E-02   -0.68246E-03 44640   0.508E-01    0.371E+00
DAV:  75    -0.476210200622E+03   -0.50525E-03   -0.46803E-04 25740   0.157E-01    0.381E+00
DAV:  76    -0.476214404533E+03   -0.42039E-02   -0.49644E-04 25680   0.844E-01    0.437E+00
DAV:  77    -0.476216337142E+03   -0.19326E-02   -0.14060E-03 29505   0.115E+00    0.338E+00
DAV:  78    -0.476226506905E+03   -0.10170E-01   -0.23307E-03 34500   0.118E+00    0.348E+00
DAV:  79    -0.476222426422E+03    0.40805E-02   -0.32069E-04 19230   0.288E-01    0.348E+00
DAV:  80    -0.476226379016E+03   -0.39526E-02   -0.16554E-04 19905   0.515E-01    0.346E+00
DAV:  81    -0.476226411070E+03   -0.32054E-04   -0.17505E-04 17475   0.163E-01    0.345E+00
DAV:  82    -0.476231061124E+03   -0.46501E-02   -0.11067E-03 26625   0.106E+00    0.301E+00
DAV:  83    -0.476258544090E+03   -0.27483E-01   -0.21180E-02 41130   0.382E+00    0.323E+00
DAV:  84    -0.476277773832E+03   -0.19230E-01   -0.37098E-02 44850   0.356E+00    0.362E+00
DAV:  85    -0.476279695240E+03   -0.19214E-02   -0.14412E-02 38910   0.236E+00    0.368E+00
DAV:  86    -0.476290032658E+03   -0.10337E-01   -0.69241E-03 38385   0.155E+00    0.367E+00
DAV:  87    -0.476301687153E+03   -0.11654E-01   -0.57362E-03 37125   0.227E+00    0.346E+00
DAV:  88    -0.476346053994E+03   -0.44367E-01   -0.10547E-02 39750   0.310E+00    0.357E+00
DAV:  89    -0.476374635580E+03   -0.28582E-01   -0.11889E-02 44025   0.363E+00    0.308E+00
DAV:  90    -0.476371616371E+03    0.30192E-02   -0.22069E-02 46650   0.388E+00    0.212E+00
DAV:  91    -0.476351463948E+03    0.20152E-01   -0.62894E-02 43005   0.480E+00    0.189E+00
DAV:  92    -0.476332446874E+03    0.19017E-01   -0.45194E-02 42660   0.382E+00    0.193E+00
DAV:  93    -0.476346202399E+03   -0.13756E-01   -0.64083E-03 37635   0.372E-01    0.174E+00
DAV:  94    -0.476352324849E+03   -0.61224E-02   -0.72861E-04 25050   0.104E+00    0.206E+00
DAV:  95    -0.476354342916E+03   -0.20181E-02   -0.31569E-04 23310   0.494E-01    0.212E+00
DAV:  96    -0.476339599197E+03    0.14744E-01   -0.83495E-04 22845   0.801E-01    0.172E+00
DAV:  97    -0.476334878864E+03    0.47203E-02   -0.99967E-03 38490   0.216E+00    0.232E+00
DAV:  98    -0.476351643448E+03   -0.16765E-01   -0.43607E-03 36555   0.137E+00    0.216E+00
DAV:  99    -0.476352633147E+03   -0.98970E-03   -0.20625E-03 32220   0.119E+00    0.235E+00
DAV: 100    -0.476378280716E+03   -0.25648E-01   -0.93865E-03 39240   0.220E+00    0.275E+00
DAV: 101    -0.476387945295E+03   -0.96646E-02   -0.37720E-03 37995   0.190E+00    0.303E+00
DAV: 102    -0.476397261246E+03   -0.93160E-02   -0.25392E-03 39300   0.128E+00    0.337E+00
DAV: 103    -0.476399054628E+03   -0.17934E-02   -0.10583E-03 29490   0.472E-01    0.348E+00
DAV: 104    -0.476401097236E+03   -0.20426E-02   -0.12943E-03 25395   0.699E-01    0.384E+00
DAV: 105    -0.476370460740E+03    0.30636E-01   -0.36299E-02 39510   0.375E+00    0.334E+00
DAV: 106    -0.476382372019E+03   -0.11911E-01   -0.56274E-03 34815   0.736E-01    0.306E+00
DAV: 107    -0.476385734495E+03   -0.33625E-02   -0.11501E-03 26835   0.619E-01    0.341E+00
DAV: 108    -0.476388251663E+03   -0.25172E-02   -0.28880E-03 27105   0.102E+00    0.375E+00
DAV: 109    -0.476394401004E+03   -0.61493E-02   -0.15693E-03 23580   0.774E-01    0.392E+00
DAV: 110    -0.476392970244E+03    0.14308E-02   -0.18026E-03 25380   0.751E-01    0.391E+00
DAV: 111    -0.476394023618E+03   -0.10534E-02   -0.12437E-03 26550   0.432E-01    0.399E+00
DAV: 112    -0.476387223144E+03    0.68005E-02   -0.38675E-03 33585   0.169E+00    0.370E+00
DAV: 113    -0.476386757181E+03    0.46596E-03   -0.10509E-03 25380   0.633E-01    0.374E+00
DAV: 114    -0.476387653970E+03   -0.89679E-03   -0.22173E-04 17610   0.319E-01    0.373E+00
DAV: 115    -0.476388006728E+03   -0.35276E-03   -0.24815E-04 19155   0.312E-01    0.369E+00
DAV: 116    -0.476397576531E+03   -0.95698E-02   -0.10800E-02 37890   0.217E+00    0.327E+00
DAV: 117    -0.476416643682E+03   -0.19067E-01   -0.49128E-03 33945   0.122E+00    0.317E+00
DAV: 118    -0.476424126116E+03   -0.74824E-02   -0.62406E-03 33375   0.166E+00    0.285E+00
DAV: 119    -0.476432123917E+03   -0.79978E-02   -0.24586E-03 28065   0.774E-01    0.260E+00
DAV: 120    -0.476433915253E+03   -0.17913E-02   -0.16096E-03 25065   0.794E-01    0.227E+00
DAV: 121    -0.476437677262E+03   -0.37620E-02   -0.44995E-03 32100   0.129E+00    0.179E+00
DAV: 122    -0.476448822510E+03   -0.11145E-01   -0.90349E-03 38970   0.207E+00    0.117E+00
DAV: 123    -0.476465226277E+03   -0.16404E-01   -0.48338E-03 37200   0.124E+00    0.126E+00
DAV: 124    -0.476471796723E+03   -0.65704E-02   -0.59922E-03 36270   0.146E+00    0.726E-01
DAV: 125    -0.476472665861E+03   -0.86914E-03   -0.75834E-04 21720   0.352E-01    0.761E-01
DAV: 126    -0.476478225061E+03   -0.55592E-02   -0.93095E-03 36975   0.188E+00    0.524E-01
DAV: 127    -0.476490432597E+03   -0.12208E-01   -0.61488E-03 40230   0.144E+00    0.469E-01
DAV: 128    -0.476491793623E+03   -0.13610E-02   -0.91454E-04 25995   0.228E-01    0.390E-01
DAV: 129    -0.476492193548E+03   -0.39992E-03   -0.15469E-04 20085   0.160E-01    0.362E-01
DAV: 130    -0.476494898881E+03   -0.27053E-02   -0.17267E-03 24165   0.109E+00    0.338E-01
DAV: 131    -0.476494215244E+03    0.68364E-03   -0.15945E-03 22680   0.646E-01    0.392E-01
DAV: 132    -0.476492094454E+03    0.21208E-02   -0.52972E-04 22245   0.388E-01    0.481E-01
DAV: 133    -0.476492284383E+03   -0.18993E-03   -0.57619E-04 25605   0.128E-01    0.475E-01
DAV: 134    -0.476492195315E+03    0.89069E-04   -0.29624E-05 14205   0.790E-02    0.479E-01
DAV: 135    -0.476492280394E+03   -0.85079E-04   -0.20503E-05 13800   0.733E-02    0.493E-01
DAV: 136    -0.476492058155E+03    0.22224E-03   -0.15265E-05 13755   0.727E-02    0.495E-01
DAV: 137    -0.476488510220E+03    0.35479E-02   -0.47760E-04 19185   0.487E-01    0.467E-01
DAV: 138    -0.476482115953E+03    0.63943E-02   -0.66930E-04 21375   0.595E-01    0.536E-01
DAV: 139    -0.476482075754E+03    0.40199E-04   -0.19035E-04 18915   0.937E-02    0.541E-01
DAV: 140    -0.476482211332E+03   -0.13558E-03   -0.42572E-05 13845   0.900E-02    0.541E-01
DAV: 141    -0.476482003064E+03    0.20827E-03   -0.30096E-05 13635   0.808E-02    0.544E-01
DAV: 142    -0.476487088357E+03   -0.50853E-02   -0.42152E-04 19905   0.523E-01    0.474E-01
DAV: 143    -0.476487272114E+03   -0.18376E-03   -0.52109E-05 16860   0.836E-02    0.475E-01
DAV: 144    -0.476487397221E+03   -0.12511E-03   -0.20665E-05 13680   0.710E-02    0.473E-01
DAV: 145    -0.476487616554E+03   -0.21933E-03   -0.16647E-05 13485   0.606E-02    0.470E-01
DAV: 146    -0.476488466738E+03   -0.85018E-03   -0.95658E-05 16275   0.178E-01    0.461E-01
DAV: 147    -0.476492540939E+03   -0.40742E-02   -0.14045E-03 22110   0.796E-01    0.371E-01
DAV: 148    -0.476492499056E+03    0.41883E-04   -0.29726E-04 19365   0.200E-01    0.415E-01
DAV: 149    -0.476492010366E+03    0.48869E-03   -0.25993E-04 19395   0.480E-01    0.493E-01
DAV: 150    -0.476491917371E+03    0.92996E-04   -0.49908E-05 15885   0.139E-01    0.490E-01
DAV: 151    -0.476492016827E+03   -0.99457E-04   -0.18263E-05 13620   0.177E-01    0.492E-01
DAV: 152    -0.476496805220E+03   -0.47884E-02   -0.29072E-03 23730   0.109E+00    0.419E-01
DAV: 153    -0.476498572689E+03   -0.17675E-02   -0.61077E-04 19365   0.315E-01    0.410E-01
DAV: 154    -0.476499597180E+03   -0.10245E-02   -0.39215E-04 19890   0.386E-01    0.390E-01
DAV: 155    -0.476500596544E+03   -0.99936E-03   -0.88278E-04 22500   0.577E-01    0.376E-01
DAV: 156    -0.476500958914E+03   -0.36237E-03   -0.91512E-04 25845   0.134E-01    0.361E-01
DAV: 157    -0.476501155087E+03   -0.19617E-03   -0.76461E-05 16635   0.178E-01    0.376E-01
DAV: 158    -0.476501625698E+03   -0.47061E-03   -0.18725E-04 18270   0.267E-01    0.362E-01
DAV: 159    -0.476501791705E+03   -0.16601E-03   -0.11093E-04 17940   0.217E-01    0.350E-01
DAV: 160    -0.476502160469E+03   -0.36876E-03   -0.32066E-04 19485   0.338E-01    0.328E-01
DAV: 161    -0.476502567804E+03   -0.40734E-03   -0.16021E-04 18030   0.111E-01    0.319E-01
DAV: 162    -0.476501711489E+03    0.85632E-03   -0.71632E-04 20940   0.556E-01    0.331E-01
DAV: 163    -0.476499749326E+03    0.19622E-02   -0.75589E-04 19830   0.501E-01    0.362E-01
DAV: 164    -0.476500848702E+03   -0.10994E-02   -0.17189E-04 18360   0.259E-01    0.346E-01
DAV: 165    -0.476504590419E+03   -0.37417E-02   -0.25926E-03 21780   0.100E+00    0.274E-01
DAV: 166    -0.476505228649E+03   -0.63823E-03   -0.41129E-04 19080   0.130E-01    0.261E-01
DAV: 167    -0.476505345662E+03   -0.11701E-03   -0.12413E-04 19245   0.270E-01    0.242E-01
DAV: 168    -0.476505458176E+03   -0.11251E-03   -0.10834E-04 14970   0.863E-02    0.244E-01
DAV: 169    -0.476505898976E+03   -0.44080E-03   -0.10355E-04 15885   0.199E-01    0.241E-01
DAV: 170    -0.476508107482E+03   -0.22085E-02   -0.26035E-03 23685   0.919E-01    0.300E-01
DAV: 171    -0.476508969557E+03   -0.86208E-03   -0.66401E-04 25005   0.127E-01    0.293E-01
DAV: 172    -0.476509213519E+03   -0.24396E-03   -0.12909E-04 16200   0.109E-01    0.279E-01
DAV: 173    -0.476509132907E+03    0.80611E-04   -0.18967E-05 13245   0.702E-02    0.281E-01
DAV: 174    -0.476509486885E+03   -0.35398E-03   -0.53362E-05 14910   0.131E-01    0.279E-01
DAV: 175    -0.476510146621E+03   -0.65974E-03   -0.15353E-04 18090   0.211E-01    0.275E-01
DAV: 176    -0.476511866921E+03   -0.17203E-02   -0.19586E-03 22215   0.853E-01    0.281E-01
DAV: 177    -0.476513691166E+03   -0.18242E-02   -0.25635E-03 25950   0.899E-01    0.279E-01
DAV: 178    -0.476514847088E+03   -0.11559E-02   -0.65117E-04 22815   0.279E-01    0.245E-01
DAV: 179    -0.476514795274E+03    0.51814E-04   -0.58344E-04 22740   0.176E-01    0.214E-01
DAV: 180    -0.476514728278E+03    0.66995E-04   -0.10581E-04 14625   0.709E-02    0.214E-01
DAV: 181    -0.476514655482E+03    0.72796E-04   -0.18501E-05 13395   0.816E-02    0.216E-01
DAV: 182    -0.476515261532E+03   -0.60605E-03   -0.12258E-04 18540   0.258E-01    0.213E-01
DAV: 183    -0.476515128718E+03    0.13281E-03   -0.50055E-05 16680   0.140E-01    0.205E-01
DAV: 184    -0.476514992163E+03    0.13655E-03   -0.17981E-05 13545   0.685E-02    0.210E-01
DAV: 185    -0.476515059312E+03   -0.67150E-04   -0.14586E-05 13020   0.140E-01    0.208E-01
DAV: 186    -0.476515365533E+03   -0.30622E-03   -0.14227E-04 18420   0.290E-01    0.194E-01
DAV: 187    -0.476515970516E+03   -0.60498E-03   -0.12490E-04 18105   0.241E-01    0.178E-01
DAV: 188    -0.476515960870E+03    0.96461E-05   -0.45533E-05 14490   0.546E-02
   1 F= -.47651596E+03 E0= -.47651596E+03  d E =-.574648E-38  mag=     3.0004
```

Transport needs the bands' slopes within a few kT of each edge, which a uniform mesh smooths over where a valley is narrow. So the levels were found on an 8×4×4 mesh. No band bends sharply enough near an edge to need a finer spacing there. The mesh has 68 distinct k-points. 4 valence and 2 conduction levels come within 1.2 eV of the edges, and BoltzTraP2 fitted each by a Fourier series that reaches 84 Å in real space. The density, the levels and the fit took 16293 s on 60 CPUs (AMD EPYC).

These are the levels in eV that VASP returned at those k-points, beginning with the nearest to either edge. V1 is the highest valence level and C1 the lowest conduction level.

| k | V3 | V2 | V1 | C1 | C2 |
| --- | --- | --- | --- | --- | --- |
| (0.5, 0, 0) | −0.3998 | 0.1337 | 0.2297 | 1.1878 | 2.1416 |
| (0.5, 0.5, 0.25) | −0.4005 | 0.1329 | 0.2290 | 1.1873 | 2.1407 |
| (0.5, 0.5, 0) | −0.3996 | 0.1329 | 0.2288 | 1.1874 | 2.1407 |
| (0.5, 0.5, 0.5) | −0.4011 | 0.1329 | 0.2292 | 1.1874 | 2.1407 |
| (0.5, 0.25, 0) | −0.3998 | 0.1333 | 0.2293 | 1.1875 | 2.1412 |
| (0.5, 0.25, −0.25) | −0.4005 | 0.1333 | 0.2294 | 1.1875 | 2.1411 |
| (0.5, 0, 0.25) | −0.3993 | 0.1334 | 0.2294 | 1.1879 | 2.1416 |
| (0.5, 0.25, 0.25) | −0.3993 | 0.1330 | 0.2290 | 1.1877 | 2.1412 |
| (0.5, 0, 0.5) | −0.3988 | 0.1331 | 0.2292 | 1.1882 | 2.1416 |
| (0.5, 0.25, 0.5) | −0.4000 | 0.1330 | 0.2292 | 1.1878 | 2.1411 |
| (0.375, 0.5, −0.25) | −0.3975 | 0.1347 | 0.2228 | 1.1912 | 2.1409 |
| (0.375, 0.25, 0) | −0.3968 | 0.1351 | 0.2231 | 1.1914 | 2.1415 |
| (0.375, −0.25, 0.5) | −0.3975 | 0.1346 | 0.2229 | 1.1914 | 2.1410 |
| (0.375, 0, 0) | −0.3965 | 0.1352 | 0.2231 | 1.1915 | 2.1416 |
| (0.375, 0.25, −0.25) | −0.3967 | 0.1350 | 0.2229 | 1.1915 | 2.1414 |
| (0.375, 0.5, 0.5) | −0.3973 | 0.1345 | 0.2227 | 1.1915 | 2.1409 |
| (0.375, −0.25, 0.25) | −0.3972 | 0.1346 | 0.2229 | 1.1915 | 2.1411 |
| (0.375, 0.5, 0) | −0.3960 | 0.1344 | 0.2226 | 1.1916 | 2.1409 |
| (0.375, 0, 0.25) | −0.3967 | 0.1351 | 0.2232 | 1.1917 | 2.1416 |
| (0.375, −0.25, 0) | −0.3958 | 0.1344 | 0.2225 | 1.1917 | 2.1411 |
| (0.375, −0.25, −0.25) | −0.3960 | 0.1344 | 0.2226 | 1.1917 | 2.1411 |
| (0.375, 0.5, 0.25) | −0.3958 | 0.1342 | 0.2224 | 1.1919 | 2.1409 |
| (0.375, 0, −0.25) | −0.3952 | 0.1347 | 0.2226 | 1.1920 | 2.1416 |
| (0.375, 0.25, 0.25) | −0.3954 | 0.1347 | 0.2227 | 1.1920 | 2.1415 |
| (0.375, 0, 0.5) | −0.3954 | 0.1346 | 0.2228 | 1.1922 | 2.1416 |
| (0.375, 0.25, 0.5) | −0.3952 | 0.1345 | 0.2225 | 1.1922 | 2.1414 |
| (0.25, 0.25, 0) | −0.3896 | 0.1393 | 0.2064 | 1.2001 | 2.1417 |
| (0.25, 0.5, −0.25) | −0.3900 | 0.1388 | 0.2062 | 1.2001 | 2.1413 |
| (0.25, 0, 0.25) | −0.3899 | 0.1389 | 0.2065 | 1.2002 | 2.1416 |
| (0.25, 0, 0) | −0.3891 | 0.1387 | 0.2062 | 1.2003 | 2.1416 |
| (0.25, 0.25, −0.25) | −0.3886 | 0.1389 | 0.2060 | 1.2003 | 2.1416 |
| (0.25, −0.25, 0.5) | −0.3901 | 0.1385 | 0.2064 | 1.2004 | 2.1413 |
| (0.25, −0.25, 0.25) | −0.3892 | 0.1382 | 0.2061 | 1.2006 | 2.1414 |
| (0.25, 0.5, 0.5) | −0.3886 | 0.1384 | 0.2059 | 1.2007 | 2.1413 |
| (0.25, 0.5, 0) | −0.3882 | 0.1383 | 0.2061 | 1.2010 | 2.1413 |
| (0.25, −0.25, −0.25) | −0.3883 | 0.1380 | 0.2061 | 1.2010 | 2.1413 |
| (0.25, 0, −0.25) | −0.3871 | 0.1382 | 0.2059 | 1.2011 | 2.1415 |
| (0.25, −0.25, 0) | −0.3876 | 0.1378 | 0.2058 | 1.2011 | 2.1413 |
| (0.25, 0, 0.5) | −0.3879 | 0.1383 | 0.2063 | 1.2012 | 2.1416 |
| (0.25, 0.25, 0.25) | −0.3875 | 0.1387 | 0.2063 | 1.2012 | 2.1416 |
| (0.25, 0.25, 0.5) | −0.3865 | 0.1383 | 0.2059 | 1.2015 | 2.1416 |
| (0.25, 0.5, 0.25) | −0.3869 | 0.1380 | 0.2058 | 1.2015 | 2.1414 |
| (0.125, 0.25, 0) | −0.3829 | 0.1430 | 0.1878 | 1.2082 | 2.1416 |
| (0.125, 0.25, −0.25) | −0.3813 | 0.1424 | 0.1875 | 1.2082 | 2.1415 |
| (0.125, 0.5, −0.25) | −0.3824 | 0.1429 | 0.1877 | 1.2084 | 2.1414 |
| (0.125, 0, 0) | −0.3821 | 0.1420 | 0.1878 | 1.2085 | 2.1417 |
| (0.125, 0.5, 0.5) | −0.3805 | 0.1422 | 0.1875 | 1.2086 | 2.1414 |
| (0.125, 0, 0.25) | −0.3829 | 0.1425 | 0.1881 | 1.2088 | 2.1417 |
| (0.125, −0.25, 0.5) | −0.3823 | 0.1423 | 0.1879 | 1.2089 | 2.1415 |
| (0.125, −0.25, 0.25) | −0.3813 | 0.1418 | 0.1877 | 1.2090 | 2.1415 |
| (0.125, 0.25, 0.5) | −0.3795 | 0.1420 | 0.1876 | 1.2093 | 2.1415 |
| (0.125, 0.5, 0) | −0.3815 | 0.1427 | 0.1877 | 1.2093 | 2.1414 |
| (0.125, 0, −0.25) | −0.3806 | 0.1417 | 0.1878 | 1.2094 | 2.1416 |
| (0.125, 0.25, 0.25) | −0.3811 | 0.1427 | 0.1879 | 1.2094 | 2.1416 |
| (0.125, 0.5, 0.25) | −0.3796 | 0.1420 | 0.1875 | 1.2096 | 2.1414 |
| (0.125, −0.25, −0.25) | −0.3817 | 0.1423 | 0.1879 | 1.2096 | 2.1415 |
| (0.125, 0, 0.5) | −0.3813 | 0.1422 | 0.1881 | 1.2097 | 2.1416 |
| (0.125, −0.25, 0) | −0.3807 | 0.1417 | 0.1877 | 1.2097 | 2.1416 |
| (0, 0.5, 0.5) | −0.3771 | 0.1436 | 0.1794 | 1.2116 | 2.1413 |
| (0, 0.25, −0.25) | −0.3782 | 0.1433 | 0.1795 | 1.2117 | 2.1415 |
| (0, 0, 0) | −0.3793 | 0.1431 | 0.1797 | 1.2120 | 2.1418 |
| (0, 0.5, 0.25) | −0.3781 | 0.1441 | 0.1794 | 1.2120 | 2.1413 |
| (0, 0.25, 0) | −0.3792 | 0.1439 | 0.1796 | 1.2122 | 2.1416 |
| (0, 0.5, 0) | −0.3793 | 0.1446 | 0.1794 | 1.2123 | 2.1413 |
| (0, 0.25, 0.5) | −0.3780 | 0.1437 | 0.1796 | 1.2124 | 2.1415 |
| (0, 0, 0.25) | −0.3791 | 0.1435 | 0.1798 | 1.2125 | 2.1417 |
| (0, 0.25, 0.25) | −0.3790 | 0.1443 | 0.1797 | 1.2128 | 2.1415 |
| (0, 0, 0.5) | −0.3789 | 0.1439 | 0.1799 | 1.2132 | 2.1417 |

BoltzTraP2 returned 0.2297 eV for the valence band's top and 1.1873 eV for the conduction band's bottom. Their difference is a gap of 0.958 eV, against 0.191 eV in the run that relaxed the cell, which had rVV10 and other settings, and no Hubbard term. The gap is left as it is, with no hybrid's correction.

A series can swing between its points, so 28 further k-points beside the edges were calculated and kept out of the fit:

| k | V1 calculated | V1 fitted | C1 calculated | C1 fitted |
| --- | --- | --- | --- | --- |
| (−0.491, −0.007, 0.011) | 0.2297 | 0.2297 | 1.1878 | 1.1878 |
| (−0.494, 0.039, −0.028) | 0.2297 | 0.2297 | 1.1877 | 1.1878 |
| (0.476, 0.024, 0.071) | 0.2295 | 0.2294 | 1.1879 | 1.1879 |
| (0.456, 0.102, −0.057) | 0.2289 | 0.2288 | 1.1882 | 1.1882 |
| (−0.491, −0.007, 0.261) | 0.2293 | 0.2293 | 1.1880 | 1.1879 |
| (−0.494, 0.039, 0.222) | 0.2294 | 0.2294 | 1.1879 | 1.1879 |
| (0.476, 0.024, 0.321) | 0.2291 | 0.2291 | 1.1882 | 1.1882 |
| (0.456, 0.102, 0.193) | 0.2287 | 0.2286 | 1.1884 | 1.1883 |
| (−0.491, −0.007, −0.489) | 0.2291 | 0.2292 | 1.1882 | 1.1882 |
| (−0.494, 0.039, 0.472) | 0.2291 | 0.2292 | 1.1882 | 1.1882 |
| (0.476, 0.024, −0.429) | 0.2290 | 0.2289 | 1.1884 | 1.1883 |
| (0.456, 0.102, 0.443) | 0.2283 | 0.2283 | 1.1887 | 1.1887 |
| (−0.491, 0.243, 0.011) | 0.2292 | 0.2292 | 1.1875 | 1.1875 |
| (−0.494, 0.289, −0.028) | 0.2292 | 0.2292 | 1.1875 | 1.1875 |
| (0.476, 0.274, 0.071) | 0.2290 | 0.2289 | 1.1876 | 1.1877 |
| (0.456, 0.352, −0.057) | 0.2284 | 0.2284 | 1.1878 | 1.1879 |
| (−0.491, 0.243, 0.261) | 0.2290 | 0.2290 | 1.1877 | 1.1877 |
| (−0.494, 0.289, 0.222) | 0.2290 | 0.2289 | 1.1876 | 1.1876 |
| (0.476, 0.274, 0.321) | 0.2287 | 0.2287 | 1.1879 | 1.1879 |
| (0.456, 0.352, 0.193) | 0.2281 | 0.2281 | 1.1882 | 1.1882 |
| (−0.491, 0.243, −0.489) | 0.2292 | 0.2292 | 1.1878 | 1.1878 |
| (−0.494, 0.289, 0.472) | 0.2291 | 0.2292 | 1.1877 | 1.1877 |
| (0.476, 0.274, −0.429) | 0.2290 | 0.2290 | 1.1879 | 1.1879 |
| (0.456, 0.352, 0.443) | 0.2282 | 0.2282 | 1.1882 | 1.1882 |
| (−0.491, 0.243, −0.239) | 0.2294 | 0.2294 | 1.1876 | 1.1875 |
| (−0.494, 0.289, −0.278) | 0.2294 | 0.2293 | 1.1875 | 1.1875 |
| (0.476, 0.274, −0.179) | 0.2292 | 0.2292 | 1.1876 | 1.1876 |
| (0.456, 0.352, −0.307) | 0.2285 | 0.2285 | 1.1880 | 1.1879 |

Over all the bands, weighted by how near each level is to its edge, the root mean square miss is 0.1 meV. The series doesn't overshoot the calculated edges.

### Valleys and band edges

A valley is a minimum of a band's distance from the gap. Minima with a barrier of under 15 meV between them count as one valley, which is placed at a point of symmetry if it holds one, and its depth is that of its lowest point. These lie within 0.3 eV of their edge. Copies are those that symmetry makes, less any that are joined in that way, and more copies or bands hold more carriers at the same energy. Each band here holds one electron to a cell, since the two spins are counted apart.

| Carriers | k | Depth (eV) | Copies | Bands |
| --- | --- | --- | --- | --- |
| holes | (0.5, 0, 0) | 0.000 | 1 | 1 |
| holes | (0, 0.5, 0) | 0.085 | 1 | 1 |
| electrons | (0.5, 0.5, 0) | 0.000 | 1 | 1 |

The highest valence band is 0.05 eV wide among the calculated points, and the lowest conduction band 0.03 eV.

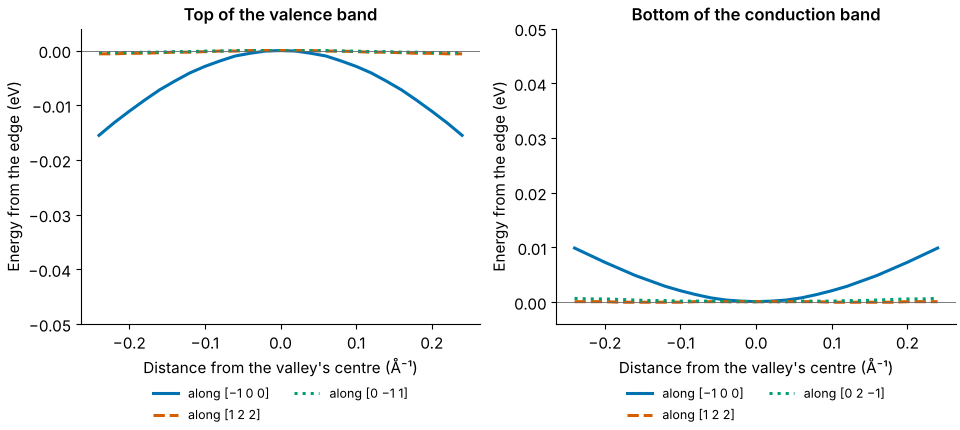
The interpolated bands of YbTi6CoSbAuF36 (F3) near each edge, in r²SCAN+U, along the three principal axes of that side's conductivity. Thick lines are the band at the edge, and thin ones any of the next three that come into view. The two panels have their own scales.

The band at the holes' edge, in eV from that edge, through k = (0.5, 0, 0):

| Distance (Å⁻¹) | Along [−1 0 0] | Along [1 2 2] | Along [0 −1 1] |
| --- | --- | --- | --- |
| −0.24 | −0.0155 | −0.0006 | −0.0004 |
| −0.22 | −0.0132 | −0.0006 | −0.0004 |
| −0.20 | −0.0111 | −0.0005 | −0.0004 |
| −0.18 | −0.0091 | −0.0005 | −0.0003 |
| −0.16 | −0.0072 | −0.0004 | −0.0003 |
| −0.14 | −0.0056 | −0.0003 | −0.0002 |
| −0.12 | −0.0041 | −0.0003 | −0.0002 |
| −0.10 | −0.0029 | −0.0002 | −0.0001 |
| −0.08 | −0.0019 | −0.0001 | −0.0001 |
| −0.06 | −0.0010 | −0.0001 | 0.0000 |
| −0.04 | −0.0005 | 0.0000 | 0.0000 |
| −0.02 | −0.0001 | 0.0000 | 0.0000 |
| 0.00 | 0.0000 | 0.0000 | 0.0000 |
| 0.02 | −0.0001 | 0.0000 | 0.0000 |
| 0.04 | −0.0005 | 0.0000 | 0.0000 |
| 0.06 | −0.0010 | −0.0001 | 0.0000 |
| 0.08 | −0.0019 | −0.0001 | −0.0001 |
| 0.10 | −0.0029 | −0.0002 | −0.0001 |
| 0.12 | −0.0041 | −0.0003 | −0.0002 |
| 0.14 | −0.0056 | −0.0003 | −0.0002 |
| 0.16 | −0.0072 | −0.0004 | −0.0003 |
| 0.18 | −0.0091 | −0.0005 | −0.0003 |
| 0.20 | −0.0111 | −0.0005 | −0.0004 |
| 0.22 | −0.0132 | −0.0006 | −0.0004 |
| 0.24 | −0.0155 | −0.0006 | −0.0004 |

Its rise is its mean move away from the gap at ±0.04 Å⁻¹, and a parabola has m/mₑ = 3.81 eV Å² × k² over that rise. These masses are the fitted series' at this one point, and the next section's average over all the warm carriers.

| Along | Rise (meV) | Mass (mₑ) |
| --- | --- | --- |
| [−1 0 0] | 0.50 | 12 |
| [1 2 2] | 0.00 | flat |
| [0 −1 1] | 0.00 | flat |

The band at the electrons' edge, in eV from that edge, through k = (0.5, 0.5, 0):

| Distance (Å⁻¹) | Along [−1 0 0] | Along [1 2 2] | Along [0 2 −1] |
| --- | --- | --- | --- |
| −0.24 | 0.0099 | 0.0001 | 0.0007 |
| −0.22 | 0.0086 | 0.0001 | 0.0006 |
| −0.20 | 0.0073 | 0.0001 | 0.0006 |
| −0.18 | 0.0061 | 0.0000 | 0.0005 |
| −0.16 | 0.0049 | 0.0000 | 0.0004 |
| −0.14 | 0.0039 | 0.0000 | 0.0003 |
| −0.12 | 0.0029 | 0.0000 | 0.0003 |
| −0.10 | 0.0021 | 0.0000 | 0.0002 |
| −0.08 | 0.0014 | 0.0001 | 0.0002 |
| −0.06 | 0.0008 | 0.0001 | 0.0002 |
| −0.04 | 0.0004 | 0.0001 | 0.0001 |
| −0.02 | 0.0002 | 0.0001 | 0.0001 |
| 0.00 | 0.0001 | 0.0001 | 0.0001 |
| 0.02 | 0.0002 | 0.0001 | 0.0001 |
| 0.04 | 0.0004 | 0.0001 | 0.0001 |
| 0.06 | 0.0008 | 0.0001 | 0.0002 |
| 0.08 | 0.0014 | 0.0001 | 0.0002 |
| 0.10 | 0.0021 | 0.0000 | 0.0002 |
| 0.12 | 0.0029 | 0.0000 | 0.0003 |
| 0.14 | 0.0039 | 0.0000 | 0.0003 |
| 0.16 | 0.0049 | 0.0000 | 0.0004 |
| 0.18 | 0.0061 | 0.0000 | 0.0005 |
| 0.20 | 0.0073 | 0.0001 | 0.0006 |
| 0.22 | 0.0086 | 0.0001 | 0.0006 |
| 0.24 | 0.0099 | 0.0001 | 0.0007 |

Its rises and masses are found in the same way.

| Along | Rise (meV) | Mass (mₑ) |
| --- | --- | --- |
| [−1 0 0] | 0.30 | 20 |
| [1 2 2] | 0.00 | flat |
| [0 2 −1] | 0.00 | flat |

### Effective masses

The mass that counts for conduction averages over every valley and band that the carriers occupy. With one time τ between collisions, σ = ne²τ/m, so the calculated σ/τ and n give the tensor 1/m without any knowledge of τ.

For holes at 300 K, BoltzTraP2 returned these densities and conductivities, with σ/τ in 10¹⁶ S/(m s):

| Fermi level into the band (eV) | Holes per cm³ | xx | xy | xz | yy | yz | zz |
| --- | --- | --- | --- | --- | --- | --- | --- |
| −0.290 | 1.11×10¹⁶ | 0.0011 | 0.0000 | 0.0000 | 0.0000 | 0.0000 | 0.0000 |
| −0.270 | 2.41×10¹⁶ | 0.0023 | 0.0000 | 0.0000 | 0.0000 | 0.0000 | 0.0000 |
| −0.250 | 5.22×10¹⁶ | 0.0051 | 0.0000 | 0.0000 | 0.0000 | 0.0000 | 0.0000 |
| −0.230 | 1.13×10¹⁷ | 0.0110 | 0.0000 | 0.0000 | 0.0000 | 0.0000 | 0.0000 |
| −0.210 | 2.45×10¹⁷ | 0.0238 | 0.0000 | 0.0001 | 0.0000 | 0.0000 | 0.0000 |
| −0.190 | 5.32×10¹⁷ | 0.0515 | 0.0000 | 0.0002 | 0.0000 | 0.0000 | 0.0000 |
| −0.170 | 1.15×10¹⁸ | 0.1115 | 0.0000 | 0.0003 | 0.0000 | 0.0000 | 0.0001 |
| −0.150 | 2.50×10¹⁸ | 0.2413 | 0.0000 | 0.0007 | 0.0001 | 0.0001 | 0.0002 |
| −0.130 | 5.40×10¹⁸ | 0.5211 | 0.0001 | 0.0015 | 0.0002 | 0.0001 | 0.0003 |
| −0.110 | 1.16×10¹⁹ | 1.1209 | 0.0002 | 0.0033 | 0.0005 | 0.0003 | 0.0007 |
| −0.090 | 2.50×10¹⁹ | 2.3899 | 0.0005 | 0.0070 | 0.0010 | 0.0007 | 0.0016 |
| −0.070 | 5.30×10¹⁹ | 5.0013 | 0.0010 | 0.0146 | 0.0021 | 0.0014 | 0.0033 |

Between those rows, the 1.0×10¹⁷ holes per cm³ of a net doping of 10¹⁷ have this σ/τ, in the same unit:

```
    0.009679     0.000002     0.000028
    0.000002     0.000004     0.000003
    0.000028     0.000003     0.000006
```

Dividing by ne²/mₑ = 0.2818, also in that unit, gives 1/m in 1/mₑ:

```
    0.03435     0.00001     0.00010
    0.00001     0.00001     0.00001
    0.00010     0.00001     0.00002
```

Its principal masses are 29 along [1 0 0], over 30 along [1 2 2] and over 30 along [0 1 −1]. The conductivity mass of grains side by side is their harmonic mean, 87.2 mₑ, which says only that the band is flat and its carriers are localised. The Fermi level lies 0.233 eV from the edge, inside the gap, where one parabolic band of free electrons would hold 3.03×10¹⁵ per cm³. The density-of-states mass is therefore (1.00×10¹⁷/3.03×10¹⁵)^(2/3) = 10.3 mₑ.

With four different tenths of the k-points left out of the fit, though never the two at the edges, the conductivity mass is 87.25, 87.24, 87.22 and 87.26. Its largest change, 0.021 mₑ, is taken as the error from the sampling.

For electrons at 300 K, BoltzTraP2 returned these densities and conductivities, with σ/τ in 10¹⁶ S/(m s):

| Fermi level into the band (eV) | Electrons per cm³ | xx | xy | xz | yy | yz | zz |
| --- | --- | --- | --- | --- | --- | --- | --- |
| −0.298 | 1.03×10¹⁶ | 0.0003 | 0.0000 | 0.0000 | 0.0000 | 0.0000 | 0.0000 |
| −0.278 | 2.24×10¹⁶ | 0.0007 | 0.0000 | 0.0000 | 0.0000 | 0.0000 | 0.0000 |
| −0.258 | 4.86×10¹⁶ | 0.0014 | 0.0000 | 0.0000 | 0.0000 | 0.0000 | 0.0000 |
| −0.238 | 1.05×10¹⁷ | 0.0031 | 0.0000 | 0.0000 | 0.0000 | 0.0000 | 0.0000 |
| −0.218 | 2.28×10¹⁷ | 0.0067 | 0.0000 | 0.0000 | 0.0000 | 0.0000 | 0.0001 |
| −0.198 | 4.95×10¹⁷ | 0.0145 | 0.0000 | 0.0000 | 0.0000 | 0.0000 | 0.0001 |
| −0.178 | 1.07×10¹⁸ | 0.0313 | 0.0000 | 0.0000 | 0.0001 | 0.0001 | 0.0002 |
| −0.158 | 2.32×10¹⁸ | 0.0678 | 0.0000 | 0.0000 | 0.0002 | 0.0002 | 0.0005 |
| −0.138 | 5.02×10¹⁸ | 0.1464 | −0.0001 | 0.0000 | 0.0004 | 0.0004 | 0.0011 |
| −0.118 | 1.08×10¹⁹ | 0.3149 | −0.0001 | 0.0000 | 0.0010 | 0.0009 | 0.0024 |
| −0.098 | 2.33×10¹⁹ | 0.6715 | −0.0003 | 0.0000 | 0.0020 | 0.0019 | 0.0052 |
| −0.078 | 4.96×10¹⁹ | 1.4055 | −0.0006 | −0.0001 | 0.0043 | 0.0041 | 0.0110 |

Between those rows, the 1.0×10¹⁷ electrons per cm³ of a net doping of 10¹⁷ have this σ/τ, in the same unit:

```
    0.002924    -0.000001     0.000000
   -0.000001     0.000009     0.000008
    0.000000     0.000008     0.000023
```

Dividing by ne²/mₑ = 0.2818, also in that unit, gives 1/m in 1/mₑ:

```
    0.01038     0.00000     0.00000
    0.00000     0.00003     0.00003
    0.00000     0.00003     0.00008
```

Its principal masses are over 30 along [1 0 0], over 30 along [1 2 2] and over 30 along [0 2 −1]. The conductivity mass of grains side by side is their harmonic mean, 286 mₑ, which says only that the band is flat and its carriers are localised. The Fermi level lies 0.239 eV from the edge, inside the gap, where one parabolic band of free electrons would hold 2.43×10¹⁵ per cm³. The density-of-states mass is therefore (1.00×10¹⁷/2.43×10¹⁵)^(2/3) = 11.9 mₑ.

With four different tenths of the k-points left out of the fit, though never the two at the edges, the conductivity mass is 286.0, 286.2, 286.4 and 286.0. Its largest change, 0.34 mₑ, is taken as the error from the sampling. BoltzTraP2's four fits and sums, for both carriers, took 6 s on 4 CPUs (AMD EPYC).

Hotter carriers reach further from the edge, where a band is no longer a parabola and other valleys begin:

| Carriers | T (K) | Lightest | Middle | Heaviest | Conductivity mass | Density-of-states mass |
| --- | --- | --- | --- | --- | --- | --- |
| holes | 300 | 29.1 | over 30 | over 30 | over 30 | 10.3 |
| holes | 600 | over 30 | over 30 | over 30 | over 30 | 7.11 |
| holes | 900 | over 30 | over 30 | over 30 | over 30 | 5.56 |
| electrons | 300 | over 30 | over 30 | over 30 | over 30 | 11.9 |
| electrons | 600 | over 30 | over 30 | over 30 | over 30 | 6.86 |
| electrons | 900 | over 30 | over 30 | over 30 | over 30 | 4.81 |

### Polarons

A carrier in a polar crystal polarises the ions round it, and drags that cloud along. The coupling comes from the gap between the electronic permittivity ε∞ and the static one ε₀, which were calculated with the infrared response:

```
    2.412     0.037    -0.025
    0.037     2.414     0.037
   -0.025     0.037     2.404
```

```
    8.006    -0.905     0.294
   -0.905     8.951    -0.040
    0.294    -0.040     6.324
```

For long waves along x, y and z the longitudinal modes are the zeros of ε(ω), and each contributes a part of 1/ε∞ − 1/ε₀, here divided by three for the mean over the directions. The strongest are:

| Wave along | Energy (meV) | Frequency (THz) | Part of 1/ε∞ − 1/ε₀ |
| --- | --- | --- | --- |
| y | 98.0 | 23.69 | 0.0187 |
| z | 99.2 | 23.98 | 0.0169 |
| y | 82.6 | 19.98 | 0.0162 |
| x | 85.4 | 20.66 | 0.0138 |
| x | 99.2 | 23.98 | 0.0090 |
| z | 97.7 | 23.63 | 0.0059 |
| x | 96.0 | 23.22 | 0.0057 |
| z | 93.1 | 22.52 | 0.0056 |
| y | 44.9 | 10.86 | 0.0048 |
| x | 80.4 | 19.43 | 0.0047 |
| x | 94.1 | 22.76 | 0.0043 |
| z | 78.0 | 18.86 | 0.0035 |
| y | 32.8 | 7.92 | 0.0034 |
| y | 79.7 | 19.27 | 0.0031 |
| x | 87.1 | 21.05 | 0.0030 |
| z | 73.8 | 17.86 | 0.0029 |
| x | 93.0 | 22.48 | 0.0029 |
| z | 88.2 | 21.32 | 0.0028 |
| x | 87.6 | 21.19 | 0.0027 |
| y | 66.8 | 16.16 | 0.0027 |
| z | 42.0 | 10.16 | 0.0026 |
| x | 30.4 | 7.36 | 0.0025 |
| y | 65.2 | 15.78 | 0.0025 |
| z | 72.3 | 17.48 | 0.0024 |
| x | 43.0 | 10.40 | 0.0024 |
| x | 89.0 | 21.52 | 0.0024 |
| x | 20.7 | 5.01 | 0.0023 |
| x | 31.4 | 7.59 | 0.0022 |
| z | 40.0 | 9.68 | 0.0022 |
| y | 92.5 | 22.37 | 0.0022 |

All of them add up to 0.2834. They are replaced by the one phonon that a slow carrier would absorb as often, which is 46.4 meV at 300 K.

The holes and the electrons have a mass over 30, so they are localised already, and the models of a polaron and a hydrogen-like dopant don't apply to them.

### The undoped crystal

A band holds carriers as N = 2(m kT/2πħ²)^(3/2) levels at its edge would, with m the density-of-states mass above. Heat then excites nᵢ = √(N_c N_v) exp(−E_g/2kT) of each kind. The gap is 0.958 eV, as these bands have it, and is kept at its value for atoms at rest.

| T (K) | N_c (per cm³) | N_v (per cm³) | E_g/2kT | nᵢ (per cm³) | Fermi level above the valence top (eV) |
| --- | --- | --- | --- | --- | --- |
| 300 | 1.03×10²¹ | 8.28×10²⁰ | 18.52 | 8.36×10¹² | 0.476 |
| 600 | 1.27×10²¹ | 1.35×10²¹ | 9.26 | 1.25×10¹⁷ | 0.480 |
| 900 | 1.37×10²¹ | 1.71×10²¹ | 6.17 | 3.19×10¹⁸ | 0.487 |

### Limits

A mass's error bar is its largest change when a tenth of the k-points is left out of the fit. That covers the sampling alone, and not the functional or the model. Spin–orbit coupling is left out of F3-1, though heavy elements make up much of a band edge in the run that relaxed the cell, so that side's mass is uncertain. Spin–orbit coupling is left out, though it's strong in the open f shell of Yb. So the moments are of spin alone, and wherever f states carry the current these values may be off by far more than their error bars. Any open shell's filling is the one in which the run settled, and wasn't compared with others. No Boltzmann mobility is given. Moments that heat has disordered would scatter the carriers and change their bands, which this calculation leaves out. Whether the crystal can be doped is a question for its defects.

## Molecular dynamics of YbTi6CoSbAuF36, polymorph F3

Classical molecular dynamics in a learned interatomic potential, by velocity Verlet with stochastic rescaling of the velocities and of the cell, which sample the constant-temperature, constant-pressure ensemble. It asks whether the structure survives heat, where it melts, and how its atoms move. The nuclei are classical, which overstates the heat capacity and the expansion of light or stiffly bound atoms near room temperature, and understates their motion. The potential has no explicit electrons or spins. The runs last tens of picoseconds in small boxes, so surviving them shows that nothing happens quickly, and says nothing of slow decomposition.

Polymorph F3 has several orderings. Only F3-1 was run, and it stands for orderings that have 96% of the weight at 300 K. No run is long enough for the orderings to come to equilibrium, so each keeps the one that it began with unless atoms are seen to move.

### The box

Relaxed again in the learned potential, the cell has 46 atoms, with a = 5.191, b = 10.572 and c = 12.644 Å, α = 112.4°, β = 98.6° and γ = 95.6°. Its volume is 13.589 Å³ per atom, 1.2% more than in r²SCAN+rVV10. This is the smallest cell with its shortest edges, and all directions below refer to it.

| Atom | Element | x | y | z |
| --- | --- | --- | --- | --- |
| 1 | F | 0.4173 | 0.0657 | 0.5856 |
| 2 | F | 0.0879 | 0.4952 | 0.1816 |
| 3 | F | 0.1332 | 0.4596 | 0.3724 |
| 4 | F | 0.1516 | 0.2490 | 0.1794 |
| 5 | F | 0.2013 | 0.4563 | 0.9819 |
| 6 | F | 0.3972 | 0.9817 | 0.3611 |
| 7 | F | 0.3675 | 0.9440 | 0.9282 |
| 8 | F | 0.8201 | 0.9787 | 0.2062 |
| 9 | F | 0.5823 | 0.7743 | 0.0052 |
| 10 | F | 0.2915 | 0.9484 | 0.1335 |
| 11 | F | 0.8710 | 0.9839 | 0.9927 |
| 12 | F | 0.6117 | 0.1542 | 0.1272 |
| 13 | F | 0.5469 | 0.5991 | 0.3292 |
| 14 | F | 0.3492 | 0.4901 | 0.5789 |
| 15 | F | 0.1301 | 0.2534 | 0.5722 |
| 16 | F | 0.4214 | 0.3072 | 0.8067 |
| 17 | F | 0.9064 | 0.7217 | 0.1992 |
| 18 | F | 0.7018 | 0.8636 | 0.5363 |
| 19 | F | 0.9072 | 0.7641 | 0.7752 |
| 20 | F | 0.1138 | 0.2068 | 0.3708 |
| 21 | F | 0.0415 | 0.6854 | 0.9825 |
| 22 | F | 0.2048 | 0.1839 | 0.9291 |
| 23 | F | 0.1911 | 0.9612 | 0.7137 |
| 24 | F | 0.5041 | 0.3916 | 0.1285 |
| 25 | F | 0.8531 | 0.4699 | 0.6741 |
| 26 | F | 0.7067 | 0.0009 | 0.7550 |
| 27 | F | 0.5983 | 0.3656 | 0.3434 |
| 28 | F | 0.4550 | 0.7495 | 0.6618 |
| 29 | F | 0.9611 | 0.9970 | 0.4278 |
| 30 | F | 0.3863 | 0.6984 | 0.1657 |
| 31 | F | 0.5959 | 0.2393 | 0.4896 |
| 32 | F | 0.2037 | 0.7978 | 0.4937 |
| 33 | F | 0.7189 | 0.4975 | 0.0067 |
| 34 | F | 0.5200 | 0.5942 | 0.7988 |
| 35 | F | 0.8019 | 0.5873 | 0.5473 |
| 36 | F | 0.7238 | 0.2345 | 0.9549 |
| 37 | Ti | 0.0694 | 0.6119 | 0.0834 |
| 38 | Ti | 0.4675 | 0.3282 | 0.9517 |
| 39 | Ti | 0.4362 | 0.9067 | 0.6227 |
| 40 | Ti | 0.3323 | 0.4140 | 0.2543 |
| 41 | Ti | 0.6549 | 0.6097 | 0.6870 |
| 42 | Ti | 0.2751 | 0.1203 | 0.4580 |
| 43 | Co | 0.0260 | 0.9811 | 0.8553 |
| 44 | Sb | 0.5909 | 0.9636 | 0.0730 |
| 45 | Yb | 0.9390 | 0.3866 | 0.4893 |
| 46 | Au | 0.7606 | 0.7896 | 0.3590 |

It was repeated 3×2×1 times, which gives 276 atoms and a box 11.4 Å wide at its narrowest. The time step was 2 fs, set by the lightest atom.

### Heating until it flows

Three independent runs began at 100 K and were heated at 20 K/ps at zero pressure, with the cell free to change size and shape. The first run's table has every element. Each row is a mean over 2 ps. An element's order is the projection of its 20 strongest Bragg amplitudes on those of the crystal at rest, Re Σ F(hkl) F₀(hkl)* / Σ |F₀(hkl)|². Vibration lowers it gently, and melting takes it to 0. Its move is the mean squared shift, in Å², of its atoms' mean positions since two rows before. The order counts as lost from where its mean over the atoms stays under 0.25, which sliding layers or turning groups can bring about too. The box flows from where every element's move stays over 1.5 Å².

| T (K) | Enthalpy (meV/atom) | V (Å³/atom) | F order | Ti order | Co order | Sb order | Yb order | Au order | Mean order | F move | Ti move | Co move | Sb move | Yb move | Au move |
| --- | --- | --- | --- | --- | --- | --- | --- | --- | --- | --- | --- | --- | --- | --- | --- |
| 120 | 0.0 | 13.646 | 0.97 | 0.99 | 1.00 | 1.00 | 1.00 | 1.00 | 0.97 | 0.00 | 0.00 | 0.00 | 0.00 | 0.00 | 0.00 |
| 160 | 8.7 | 13.688 | 0.96 | 0.99 | 1.00 | 1.00 | 1.00 | 1.00 | 0.97 | 0.00 | 0.00 | 0.00 | 0.00 | 0.00 | 0.00 |
| 200 | 18.8 | 13.793 | 0.95 | 0.98 | 1.00 | 1.00 | 1.00 | 1.00 | 0.96 | 0.00 | 0.00 | 0.00 | 0.00 | 0.00 | 0.00 |
| 240 | 31.2 | 13.872 | 0.93 | 0.98 | 1.00 | 1.00 | 1.00 | 0.99 | 0.94 | 0.00 | 0.00 | 0.00 | 0.00 | 0.00 | 0.00 |
| 280 | 41.6 | 14.043 | 0.89 | 0.96 | 0.99 | 0.99 | 1.00 | 0.99 | 0.91 | 0.01 | 0.01 | 0.00 | 0.00 | 0.00 | 0.00 |
| 320 | 56.6 | 14.034 | 0.88 | 0.96 | 0.99 | 0.99 | 1.00 | 0.99 | 0.90 | 0.01 | 0.00 | 0.00 | 0.00 | 0.00 | 0.00 |
| 360 | 66.3 | 13.976 | 0.89 | 0.97 | 0.99 | 0.99 | 0.99 | 0.99 | 0.91 | 0.00 | 0.00 | 0.00 | 0.00 | 0.00 | 0.00 |
| 400 | 72.7 | 13.978 | 0.89 | 0.97 | 0.99 | 0.99 | 1.00 | 0.99 | 0.91 | 0.01 | 0.00 | 0.00 | 0.00 | 0.00 | 0.00 |
| 440 | 82.4 | 13.941 | 0.88 | 0.97 | 0.99 | 0.99 | 0.99 | 0.99 | 0.90 | 0.01 | 0.00 | 0.00 | 0.00 | 0.00 | 0.00 |
| 480 | 87.5 | 13.826 | 0.88 | 0.97 | 0.99 | 0.99 | 0.99 | 0.99 | 0.90 | 0.00 | 0.00 | 0.00 | 0.00 | 0.00 | 0.00 |
| 520 | 107.4 | 14.043 | 0.83 | 0.95 | 0.99 | 0.99 | 0.99 | 0.99 | 0.86 | 0.01 | 0.00 | 0.00 | 0.00 | 0.00 | 0.00 |
| 560 | 118.5 | 13.980 | 0.82 | 0.95 | 0.99 | 0.99 | 0.99 | 0.99 | 0.85 | 0.01 | 0.00 | 0.00 | 0.00 | 0.00 | 0.00 |
| 600 | 124.1 | 14.041 | 0.82 | 0.95 | 0.99 | 0.99 | 0.99 | 0.99 | 0.86 | 0.01 | 0.00 | 0.00 | 0.01 | 0.00 | 0.00 |
| 640 | 138.1 | 14.062 | 0.80 | 0.95 | 0.98 | 0.98 | 0.99 | 0.99 | 0.84 | 0.02 | 0.01 | 0.01 | 0.00 | 0.01 | 0.00 |
| 680 | 149.5 | 14.133 | 0.79 | 0.95 | 0.99 | 0.98 | 0.99 | 0.98 | 0.83 | 0.02 | 0.01 | 0.00 | 0.00 | 0.01 | 0.00 |
| 720 | 162.7 | 14.397 | 0.76 | 0.95 | 0.98 | 0.98 | 0.98 | 0.96 | 0.80 | 0.05 | 0.01 | 0.01 | 0.01 | 0.01 | 0.06 |
| 760 | 169.6 | 14.345 | 0.77 | 0.94 | 0.98 | 0.98 | 0.98 | 0.95 | 0.81 | 0.02 | 0.01 | 0.01 | 0.01 | 0.02 | 0.09 |
| 800 | 176.4 | 14.366 | 0.70 | 0.94 | 0.98 | 0.97 | 0.98 | 0.91 | 0.76 | 0.06 | 0.02 | 0.01 | 0.02 | 0.02 | 0.33 |
| 840 | 203.6 | 14.559 | 0.68 | 0.93 | 0.96 | 0.95 | 0.97 | 0.91 | 0.74 | 0.14 | 0.02 | 0.03 | 0.02 | 0.02 | 0.22 |
| 880 | 198.6 | 14.809 | 0.66 | 0.92 | 0.97 | 0.96 | 0.97 | 0.89 | 0.72 | 0.33 | 0.03 | 0.02 | 0.02 | 0.03 | 0.07 |
| 920 | 226.0 | 14.526 | 0.58 | 0.87 | 0.95 | 0.93 | 0.91 | 0.87 | 0.65 | 0.28 | 0.12 | 0.04 | 0.11 | 0.27 | 0.20 |
| 960 | 245.0 | 14.770 | 0.55 | 0.81 | 0.87 | 0.93 | 0.88 | 0.85 | 0.61 | 0.29 | 0.21 | 0.49 | 0.10 | 0.33 | 0.63 |
| 1000 | 251.5 | 14.864 | 0.52 | 0.80 | 0.92 | 0.93 | 0.89 | 0.81 | 0.59 | 0.39 | 0.27 | 0.15 | 0.08 | 0.72 | 0.55 |
| 1040 | 259.5 | 15.320 | 0.42 | 0.73 | 0.88 | 0.89 | 0.87 | 0.80 | 0.50 | 0.30 | 0.17 | 0.80 | 0.08 | 0.27 | 0.34 |
| 1080 | 273.5 | 15.423 | 0.41 | 0.76 | 0.83 | 0.90 | 0.85 | 0.79 | 0.50 | 0.57 | 0.32 | 0.55 | 0.11 | 0.47 | 0.58 |
| 1120 | 306.3 | 15.840 | 0.20 | 0.56 | 0.75 | 0.76 | 0.80 | 0.51 | 0.29 | 1.49 | 0.74 | 1.51 | 0.37 | 0.44 | 1.80 |
| 1160 | 332.2 | 17.098 | 0.09 | 0.30 | 0.64 | 0.68 | 0.61 | 0.38 | 0.16 | 3.22 | 2.16 | 1.57 | 0.97 | 1.22 | 3.25 |
| 1200 | 350.3 | 17.567 | 0.01 | 0.16 | 0.40 | 0.54 | 0.40 | 0.18 | 0.06 | 4.97 | 2.82 | 5.19 | 1.37 | 2.43 | 4.06 |
| 1240 | 359.0 | 18.752 | -0.02 | 0.04 | 0.17 | 0.15 | 0.40 | 0.30 | 0.01 | 7.30 | 4.73 | 9.28 | 4.73 | 2.41 | 10.86 |
| 1280 | 385.2 | 19.393 | 0.00 | -0.02 | 0.08 | 0.17 | 0.40 | 0.19 | 0.02 | 9.35 | 6.53 | 8.35 | 4.35 | 4.06 | 5.80 |
| 1320 | 390.7 | 19.554 | 0.02 | -0.03 | 0.08 | 0.06 | 0.28 | 0.18 | 0.03 | 8.28 | 6.08 | 7.54 | 5.97 | 4.29 | 3.97 |
| 1360 | 417.0 | 20.719 | -0.01 | -0.02 | 0.10 | -0.03 | 0.15 | 0.11 | 0.00 | 13.77 | 11.39 | 9.63 | 11.11 | 5.77 | 4.72 |
| 1400 | 436.7 | 21.748 | 0.00 | 0.00 | 0.14 | 0.01 | 0.09 | 0.04 | 0.00 | 15.56 | 12.77 | 8.28 | 10.78 | 5.52 | 5.16 |
| 1440 | 422.2 | 23.479 | 0.00 | -0.01 | 0.13 | 0.12 | 0.04 | 0.05 | 0.00 | 18.93 | 14.00 | 13.25 | 26.88 | 5.71 | 12.49 |
| 1480 | 449.3 | 24.101 | -0.01 | -0.02 | 0.13 | 0.08 | -0.03 | 0.05 | -0.01 | 25.41 | 22.27 | 10.82 | 33.01 | 9.73 | 26.51 |
| 1520 | 455.4 | 25.227 | 0.00 | -0.01 | 0.13 | 0.03 | 0.01 | 0.00 | 0.00 | 25.61 | 26.21 | 16.67 | 17.73 | 8.53 | 17.53 |

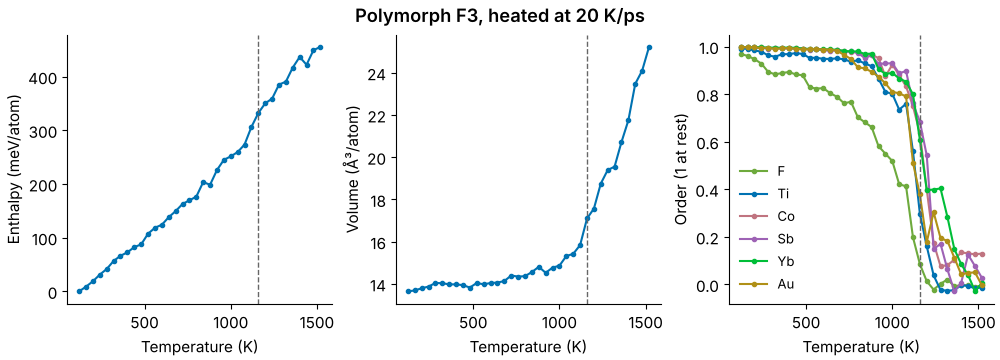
The enthalpy (from the first point), volume and each element's order as polymorph F3 is heated at 20 K/ps in the learned potential. The dashed line, at 1160 K, is where the order's mean over the atoms falls under 0.25 for good.

Heated at 20 K/ps, the crystal lost its order at about 1160 K, and all its atoms flowed from about 1240 K. A perfect crystal with no surface superheats at this rate, so it would melt below where it flowed.

Another run, with the order's mean over the atoms, and the least move among the elements:

| T (K) | Enthalpy (meV/atom) | V (Å³/atom) | Mean order | Move |
| --- | --- | --- | --- | --- |
| 120 | 0.0 | 13.694 | 0.97 | 0.00 |
| 160 | 10.0 | 13.755 | 0.96 | 0.00 |
| 200 | 19.9 | 13.752 | 0.95 | 0.00 |
| 240 | 30.7 | 13.755 | 0.94 | 0.00 |
| 280 | 42.2 | 13.899 | 0.93 | 0.00 |
| 320 | 52.5 | 13.797 | 0.93 | 0.00 |
| 360 | 62.7 | 13.856 | 0.92 | 0.00 |
| 400 | 71.8 | 13.878 | 0.91 | 0.00 |
| 440 | 85.4 | 14.019 | 0.89 | 0.00 |
| 480 | 95.1 | 13.988 | 0.88 | 0.00 |
| 520 | 105.9 | 14.098 | 0.87 | 0.00 |
| 560 | 119.8 | 13.966 | 0.87 | 0.00 |
| 600 | 131.1 | 14.229 | 0.82 | 0.00 |
| 640 | 138.9 | 14.306 | 0.82 | 0.00 |
| 680 | 146.5 | 14.211 | 0.84 | 0.00 |
| 720 | 164.8 | 14.279 | 0.80 | 0.00 |
| 760 | 166.7 | 14.473 | 0.78 | 0.01 |
| 800 | 190.9 | 14.231 | 0.79 | 0.01 |
| 840 | 206.5 | 14.551 | 0.68 | 0.04 |
| 880 | 217.2 | 14.594 | 0.67 | 0.03 |
| 920 | 228.6 | 14.860 | 0.65 | 0.02 |
| 960 | 249.6 | 15.019 | 0.62 | 0.05 |
| 1000 | 239.9 | 14.866 | 0.55 | 0.06 |
| 1040 | 259.8 | 15.163 | 0.55 | 0.10 |
| 1080 | 285.6 | 15.022 | 0.46 | 0.14 |
| 1120 | 305.5 | 15.471 | 0.36 | 0.47 |
| 1160 | 307.0 | 16.543 | 0.20 | 0.42 |
| 1200 | 331.8 | 16.664 | 0.20 | 0.78 |
| 1240 | 353.4 | 17.411 | 0.15 | 0.84 |
| 1280 | 376.0 | 18.806 | 0.04 | 1.71 |
| 1320 | 398.4 | 19.318 | 0.03 | 4.17 |
| 1360 | 408.9 | 19.660 | 0.03 | 5.25 |
| 1400 | 448.7 | 19.798 | -0.01 | 4.26 |
| 1440 | 441.6 | 19.866 | 0.01 | 2.36 |
| 1480 | 469.0 | 21.067 | -0.01 | 5.01 |
| 1520 | 475.8 | 21.389 | 0.00 | 6.26 |

Another run, with the order's mean over the atoms, and the least move among the elements:

| T (K) | Enthalpy (meV/atom) | V (Å³/atom) | Mean order | Move |
| --- | --- | --- | --- | --- |
| 120 | 0.0 | 13.720 | 0.97 | 0.00 |
| 160 | 10.2 | 13.799 | 0.95 | 0.00 |
| 200 | 19.3 | 13.797 | 0.95 | 0.00 |
| 240 | 30.8 | 13.872 | 0.94 | 0.00 |
| 280 | 42.1 | 13.895 | 0.93 | 0.00 |
| 320 | 51.3 | 14.024 | 0.92 | 0.00 |
| 360 | 62.9 | 14.002 | 0.91 | 0.00 |
| 400 | 70.6 | 13.916 | 0.91 | 0.00 |
| 440 | 88.8 | 13.937 | 0.88 | 0.00 |
| 480 | 95.9 | 13.951 | 0.89 | 0.00 |
| 520 | 111.9 | 13.956 | 0.88 | 0.01 |
| 560 | 113.9 | 14.043 | 0.88 | 0.00 |
| 600 | 126.9 | 14.214 | 0.85 | 0.00 |
| 640 | 136.1 | 14.276 | 0.85 | 0.00 |
| 680 | 149.1 | 14.471 | 0.82 | 0.00 |
| 720 | 164.1 | 14.532 | 0.80 | 0.01 |
| 760 | 176.3 | 14.441 | 0.80 | 0.00 |
| 800 | 182.5 | 14.436 | 0.78 | 0.01 |
| 840 | 199.4 | 14.480 | 0.77 | 0.01 |
| 880 | 216.7 | 14.550 | 0.69 | 0.03 |
| 920 | 220.3 | 14.807 | 0.68 | 0.02 |
| 960 | 238.2 | 15.149 | 0.51 | 0.10 |
| 1000 | 253.3 | 15.732 | 0.47 | 0.25 |
| 1040 | 276.4 | 15.797 | 0.44 | 0.12 |
| 1080 | 276.6 | 16.231 | 0.34 | 0.49 |
| 1120 | 300.5 | 16.425 | 0.34 | 0.31 |
| 1160 | 325.3 | 16.821 | 0.23 | 0.66 |
| 1200 | 345.2 | 17.506 | 0.12 | 1.08 |
| 1240 | 362.0 | 18.174 | 0.08 | 1.50 |
| 1280 | 374.6 | 18.543 | 0.03 | 3.77 |
| 1320 | 405.3 | 19.208 | 0.01 | 2.92 |
| 1360 | 403.5 | 19.852 | 0.02 | 3.06 |
| 1400 | 419.5 | 19.982 | 0.02 | 3.08 |
| 1440 | 419.2 | 20.818 | 0.01 | 5.53 |
| 1480 | 439.0 | 22.123 | 0.00 | 5.26 |
| 1520 | 468.5 | 22.871 | 0.01 | 4.48 |
| 1560 | 489.2 | 23.911 | 0.01 | 5.70 |

Read in the same way, the runs give:

| Run | Order lost (K) | Flows (K) |
| --- | --- | --- |
| 1 | 1160 | 1240 |
| 2 | 1160 | 1280 |
| 3 | 1160 | 1280 |

Over 3 independent heating runs the order was lost at 1160 ± 20 K. That error is the runs' scatter, and leaves out the potential's own. It is the standard error of the mean, or half the step between rows if that is larger.

The crystal was to be compared with its melt at 960 K, but by itself it had lost most of its order at 875 K, so those runs are set aside. So there is no melting point, and the heating gives only an upper bound on where this structure survives.

### Runs at fixed temperatures

Independent runs began from the crystal at rest. Each settled for 10 ps and was measured for 20 ps at zero pressure, and then ran for 20 ps in its mean cell with a weak thermostat, so that the vibrations are undisturbed. The temperatures were chosen from the runs above. The enthalpy is measured from the crystal at rest, and errors are from five blocks.

| T set (K) | T found (K) | Enthalpy (meV/atom) | V (Å³/atom) | a (Å) | b (Å) | c (Å) | α (°) | β (°) | γ (°) |
| --- | --- | --- | --- | --- | --- | --- | --- | --- | --- |
| 300 | 299 | 78.3 ± 0.5 | 13.862 ± 0.017 | 5.229 ± 0.008 | 10.642 ± 0.009 | 12.774 ± 0.017 | 112.71 ± 0.06 | 98.93 ± 0.08 | 95.75 ± 0.09 |
| 450 | 454 | 119.4 ± 1.0 | 13.927 ± 0.017 | 5.214 ± 0.006 | 10.677 ± 0.013 | 12.753 ± 0.026 | 112.16 ± 0.08 | 98.41 ± 0.24 | 95.87 ± 0.06 |
| 600 | 597 | 160.6 ± 1.3 | 14.248 ± 0.030 | 5.264 ± 0.011 | 10.795 ± 0.034 | 12.963 ± 0.055 | 112.97 ± 0.37 | 99.86 ± 0.21 | 96.25 ± 0.22 |
| 725 | 729 | 197.4 ± 2.3 | 14.408 ± 0.052 | 5.278 ± 0.012 | 10.821 ± 0.020 | 13.005 ± 0.064 | 112.61 ± 0.33 | 99.46 ± 0.30 | 96.73 ± 0.24 |
| 875 | 874 | 255.5 ± 1.2 | 15.702 ± 0.297 | 5.258 ± 0.019 | 11.477 ± 0.180 | 13.498 ± 0.115 | 113.91 ± 0.57 | 97.19 ± 0.43 | 97.83 ± 0.67 |

A run that is still changing shows a drift. These are successive tenths of each measured stretch, as the enthalpy in meV per atom and V in Å³ per atom.

| Tenth | 300 K | 450 K | 600 K | 725 K | 875 K |
| --- | --- | --- | --- | --- | --- |
| 1 | 77.7, 13.827 | 122.4, 13.955 | 154.5, 14.106 | 192.6, 14.356 | 255.2, 15.090 |
| 2 | 79.9, 13.787 | 122.2, 13.949 | 158.2, 14.191 | 187.6, 14.253 | 248.4, 14.841 |
| 3 | 78.3, 13.896 | 114.2, 13.947 | 159.0, 14.231 | 197.2, 14.391 | 247.5, 15.009 |
| 4 | 75.8, 13.865 | 118.6, 13.986 | 160.1, 14.202 | 204.2, 14.452 | 259.6, 15.182 |
| 5 | 76.2, 13.811 | 120.8, 13.926 | 161.3, 14.247 | 198.1, 14.175 | 252.5, 15.624 |
| 6 | 79.8, 13.871 | 121.3, 13.926 | 160.6, 14.354 | 201.0, 14.384 | 260.1, 15.856 |
| 7 | 79.8, 13.911 | 117.2, 13.905 | 160.1, 14.399 | 204.4, 14.400 | 256.4, 16.278 |
| 8 | 80.2, 13.887 | 120.4, 13.943 | 164.6, 14.220 | 201.1, 14.575 | 259.1, 16.485 |
| 9 | 76.8, 13.884 | 117.1, 13.846 | 164.1, 14.252 | 198.2, 14.472 | 257.6, 16.244 |
| 10 | 78.1, 13.885 | 120.3, 13.886 | 163.4, 14.282 | 189.5, 14.626 | 258.5, 16.415 |

Straight lines were put through the runs at 300, 450, 600 and 725 K. They take the two coldest runs, and further ones for as long as the framework stands, no element diffuses and the relaxed frame stays within 3 meV per atom of the coldest's (below). A line's slope is Σ (T − T̄) y / Σ (T − T̄)², where T is the temperature found and Σ (T − T̄)² = 102807 K². With y = ln V, the volume's expansion is 9.900/102807 = 96 ± 18 × 10⁻⁶/K. The same for a, b and c gives 26 ± 12, 43 ± 8 and 49 ± 17 × 10⁻⁶/K. With y the enthalpy in meV, the heat capacity is 28577/102807 = 0.2780 meV/K per atom, or 3.23 ± 0.06 k. The errors are from the blocks' errors, or from the points' scatter about the line where that is larger. These are means over that range with classical nuclei, and a classical harmonic crystal has exactly 3 k.

### Whether it survives

The last frame of each run was relaxed at 0 K, cell and all. A crystal that only vibrated returns to its starting energy, one that gathered defects ends above it, and an end below it is a lower structure or distortion that this box can hold. The framework counts as standing if the order's mean over the atoms is over 0.2 and some element's is over 0.3.

| T (K) | F order | Ti order | Co order | Sb order | Yb order | Au order | Mean order | Relaxed energy (meV/atom) | Relaxed V (Å³/atom) | Atoms off their sites |
| --- | --- | --- | --- | --- | --- | --- | --- | --- | --- | --- |
| 300 | 0.92 | 0.98 | 0.99 | 0.99 | 1.00 | 0.99 | 0.93 | 0.0 | 13.609 | 0 |
| 450 | 0.88 | 0.98 | 0.99 | 0.99 | 0.99 | 0.99 | 0.90 | 0.6 | 13.623 | 2 F |
| 600 | 0.82 | 0.95 | 0.98 | 0.99 | 0.98 | 0.80 | 0.85 | 1.6 | 13.662 | 2 F, 3 Au |
| 725 | 0.71 | 0.92 | 0.90 | 0.96 | 0.98 | 0.95 | 0.76 | 1.4 | 13.625 | 1 Co |
| 875 | 0.10 | 0.40 | 0.38 | 0.67 | 0.78 | 0.38 | 0.18 | 23.4 | 15.003 | 164 F, 25 Ti, 6 Co, 6 Sb, 5 Yb, 5 Au |

The framework stood for 50 ps at 300, 450, 600 and 725 K. It lost most or all of its order at 875 K, whether by melting, by groups that turn or slide, or by a change of structure. Relaxed at 0 K, the last frame from 300 K returned to the starting structure. That from 875 K ended 23.4 meV per atom above the starting structure, with 211 atoms more than 0.7 Å from any starting site of their element, and 450, 600 and 725 K gave a higher state too. Most Au atoms were at some time over 1 Å from their first site at 600 K, though no D was resolved. Wide swings, groups that turn or tilt, and a few hops can each do that. No element's own diffusion was resolved while the framework stood.

Lost order needn't be melting: an element whose atoms stay, or that keeps a reflection well above chance (2/√atoms), is still ordered, as when groups turn or layers or chains slide. Its size is the Bragg amplitude per atom, at most 1, over three frames from the last fifth of the run, and only reflections over chance or 0.5 at rest are searched.

| T (K) | element | atoms | beyond 2 Å | beyond 6 Å | its strongest reflection | at rest | at the end | chance can give |
| --- | --- | --- | --- | --- | --- | --- | --- | --- |
| 875 | F | 216 | 85 | 1 | 2 -3 0 | 0.34 | 0.20 | 0.14 |
| 875 | Ti | 36 | 4 | 0 | 1 -3 1 | 0.91 | 0.54 | 0.33 |
| 875 | Co | 6 | 4 | 0 | 1 1 -1 | 1.00 | 0.87 | 0.82 |
| 875 | Sb | 6 | 0 | 0 | 0 1 0 | 1.00 | 0.97 | 0.82 |
| 875 | Yb | 6 | 0 | 0 | 0 0 1 | 1.00 | 0.96 | 0.82 |
| 875 | Au | 6 | 4 | 0 | 0 1 0 | 1.00 | 0.89 | 0.82 |

### Thermal motion

The atoms' paths were followed over the last 40 ps of each run.

The mean squared displacement of F, in Å²:

| Time (ps) | 300 K | 450 K | 600 K | 725 K | 875 K |
| --- | --- | --- | --- | --- | --- |
| 0.05 | 0.052 | 0.079 | 0.104 | 0.129 | 0.162 |
| 0.10 | 0.097 | 0.148 | 0.198 | 0.249 | 0.332 |
| 0.15 | 0.124 | 0.189 | 0.259 | 0.329 | 0.475 |
| 0.25 | 0.138 | 0.214 | 0.305 | 0.404 | 0.683 |
| 0.45 | 0.119 | 0.187 | 0.297 | 0.409 | 0.921 |
| 0.75 | 0.100 | 0.175 | 0.280 | 0.392 | 1.112 |
| 1.35 | 0.110 | 0.186 | 0.305 | 0.414 | 1.363 |
| 2.30 | 0.108 | 0.184 | 0.313 | 0.439 | 1.686 |
| 4.00 | 0.110 | 0.189 | 0.323 | 0.456 | 2.216 |
| 6.00 | 0.109 | 0.181 | 0.321 | 0.465 | 2.701 |
| 8.00 | 0.112 | 0.188 | 0.332 | 0.468 | 3.153 |
| 10.00 | 0.112 | 0.179 | 0.328 | 0.474 | 3.445 |
| 12.00 | 0.114 | 0.183 | 0.343 | 0.478 | 3.731 |
| 14.00 | 0.109 | 0.186 | 0.334 | 0.462 | 3.930 |
| 16.00 | 0.104 | 0.193 | 0.333 | 0.453 | 4.425 |

The mean squared displacement of Ti, in Å²:

| Time (ps) | 300 K | 450 K | 600 K | 725 K | 875 K |
| --- | --- | --- | --- | --- | --- |
| 0.05 | 0.017 | 0.026 | 0.035 | 0.043 | 0.058 |
| 0.10 | 0.033 | 0.051 | 0.068 | 0.085 | 0.124 |
| 0.15 | 0.047 | 0.073 | 0.099 | 0.125 | 0.196 |
| 0.25 | 0.059 | 0.092 | 0.128 | 0.167 | 0.310 |
| 0.45 | 0.051 | 0.079 | 0.124 | 0.168 | 0.452 |
| 0.75 | 0.039 | 0.069 | 0.107 | 0.151 | 0.554 |
| 1.35 | 0.046 | 0.075 | 0.117 | 0.159 | 0.654 |
| 2.30 | 0.043 | 0.073 | 0.117 | 0.168 | 0.771 |
| 4.00 | 0.044 | 0.075 | 0.121 | 0.165 | 0.963 |
| 6.00 | 0.043 | 0.070 | 0.121 | 0.169 | 1.101 |
| 8.00 | 0.048 | 0.075 | 0.126 | 0.164 | 1.255 |
| 10.00 | 0.045 | 0.068 | 0.121 | 0.181 | 1.365 |
| 12.00 | 0.047 | 0.075 | 0.124 | 0.174 | 1.507 |
| 14.00 | 0.047 | 0.073 | 0.119 | 0.168 | 1.542 |
| 16.00 | 0.042 | 0.077 | 0.117 | 0.161 | 1.795 |

The mean squared displacement of Co, in Å²:

| Time (ps) | 300 K | 450 K | 600 K | 725 K | 875 K |
| --- | --- | --- | --- | --- | --- |
| 0.05 | 0.023 | 0.036 | 0.045 | 0.057 | 0.073 |
| 0.10 | 0.045 | 0.072 | 0.091 | 0.122 | 0.172 |
| 0.15 | 0.051 | 0.083 | 0.105 | 0.149 | 0.238 |
| 0.25 | 0.063 | 0.099 | 0.123 | 0.181 | 0.347 |
| 0.45 | 0.059 | 0.095 | 0.120 | 0.204 | 0.522 |
| 0.75 | 0.046 | 0.079 | 0.109 | 0.207 | 0.682 |
| 1.35 | 0.052 | 0.082 | 0.107 | 0.224 | 0.851 |
| 2.30 | 0.051 | 0.081 | 0.111 | 0.259 | 1.017 |
| 4.00 | 0.048 | 0.093 | 0.116 | 0.275 | 1.229 |
| 6.00 | 0.049 | 0.089 | 0.111 | 0.306 | 1.473 |
| 8.00 | 0.047 | 0.095 | 0.133 | 0.292 | 1.839 |
| 10.00 | 0.048 | 0.088 | 0.130 | 0.293 | 1.951 |
| 12.00 | 0.050 | 0.093 | 0.108 | 0.335 | 2.051 |
| 14.00 | 0.052 | 0.084 | 0.114 | 0.322 | 2.182 |
| 16.00 | 0.045 | 0.107 | 0.114 | 0.291 | 2.463 |

The mean squared displacement of Sb, in Å²:

| Time (ps) | 300 K | 450 K | 600 K | 725 K | 875 K |
| --- | --- | --- | --- | --- | --- |
| 0.05 | 0.011 | 0.015 | 0.020 | 0.025 | 0.035 |
| 0.10 | 0.028 | 0.040 | 0.052 | 0.067 | 0.094 |
| 0.15 | 0.050 | 0.071 | 0.095 | 0.123 | 0.175 |
| 0.25 | 0.078 | 0.108 | 0.151 | 0.207 | 0.331 |
| 0.45 | 0.061 | 0.089 | 0.137 | 0.216 | 0.526 |
| 0.75 | 0.043 | 0.066 | 0.101 | 0.167 | 0.642 |
| 1.35 | 0.047 | 0.071 | 0.114 | 0.185 | 0.730 |
| 2.30 | 0.052 | 0.076 | 0.119 | 0.194 | 0.849 |
| 4.00 | 0.051 | 0.077 | 0.120 | 0.199 | 1.094 |
| 6.00 | 0.053 | 0.076 | 0.121 | 0.201 | 1.272 |
| 8.00 | 0.051 | 0.077 | 0.141 | 0.188 | 1.296 |
| 10.00 | 0.056 | 0.075 | 0.122 | 0.179 | 1.296 |
| 12.00 | 0.058 | 0.074 | 0.133 | 0.201 | 1.432 |
| 14.00 | 0.045 | 0.077 | 0.127 | 0.173 | 1.484 |
| 16.00 | 0.048 | 0.081 | 0.126 | 0.182 | 1.526 |

The mean squared displacement of Yb, in Å²:

| Time (ps) | 300 K | 450 K | 600 K | 725 K | 875 K |
| --- | --- | --- | --- | --- | --- |
| 0.05 | 0.010 | 0.015 | 0.020 | 0.023 | 0.032 |
| 0.10 | 0.028 | 0.042 | 0.057 | 0.068 | 0.090 |
| 0.15 | 0.043 | 0.065 | 0.091 | 0.109 | 0.144 |
| 0.25 | 0.055 | 0.082 | 0.122 | 0.153 | 0.225 |
| 0.45 | 0.047 | 0.066 | 0.112 | 0.153 | 0.328 |
| 0.75 | 0.033 | 0.058 | 0.092 | 0.126 | 0.397 |
| 1.35 | 0.042 | 0.065 | 0.106 | 0.138 | 0.489 |
| 2.30 | 0.039 | 0.064 | 0.100 | 0.144 | 0.582 |
| 4.00 | 0.041 | 0.064 | 0.107 | 0.142 | 0.719 |
| 6.00 | 0.038 | 0.063 | 0.111 | 0.140 | 0.791 |
| 8.00 | 0.041 | 0.068 | 0.095 | 0.161 | 0.876 |
| 10.00 | 0.040 | 0.063 | 0.125 | 0.150 | 0.863 |
| 12.00 | 0.041 | 0.063 | 0.122 | 0.146 | 0.930 |
| 14.00 | 0.047 | 0.067 | 0.129 | 0.146 | 0.995 |
| 16.00 | 0.035 | 0.053 | 0.089 | 0.150 | 1.098 |

The mean squared displacement of Au, in Å²:

| Time (ps) | 300 K | 450 K | 600 K | 725 K | 875 K |
| --- | --- | --- | --- | --- | --- |
| 0.05 | 0.009 | 0.014 | 0.018 | 0.022 | 0.030 |
| 0.10 | 0.027 | 0.044 | 0.057 | 0.073 | 0.094 |
| 0.15 | 0.048 | 0.077 | 0.104 | 0.133 | 0.174 |
| 0.25 | 0.077 | 0.127 | 0.183 | 0.240 | 0.334 |
| 0.45 | 0.063 | 0.105 | 0.222 | 0.315 | 0.539 |
| 0.75 | 0.039 | 0.073 | 0.205 | 0.318 | 0.623 |
| 1.35 | 0.046 | 0.082 | 0.217 | 0.293 | 0.718 |
| 2.30 | 0.048 | 0.087 | 0.237 | 0.290 | 0.856 |
| 4.00 | 0.050 | 0.085 | 0.283 | 0.265 | 1.166 |
| 6.00 | 0.049 | 0.082 | 0.315 | 0.291 | 1.475 |
| 8.00 | 0.057 | 0.077 | 0.376 | 0.313 | 1.663 |
| 10.00 | 0.047 | 0.088 | 0.440 | 0.355 | 1.953 |
| 12.00 | 0.052 | 0.092 | 0.481 | 0.292 | 2.106 |
| 14.00 | 0.056 | 0.083 | 0.485 | 0.290 | 2.299 |
| 16.00 | 0.052 | 0.082 | 0.567 | 0.255 | 2.444 |

U is the variance of an atom's position along one direction, for the atoms that kept to one site, with their mean position over each picosecond within 1 Å of it, and B = 8π²U is the thermal factor that diffraction would measure. Their errors are from the scatter among copies of one site, and from how far the run was off its temperature, and are doubled, since the copies don't move independently. The counts and the furthest move compare an atom's mean position in the last picosecond with that in the first, so they leave out vibration and fast turning. D is a sixth of the slope of the mean squared displacement, between a tenth and four tenths of the run. It is resolved if it's over three times its error, from resampling the atoms, and ten atoms went beyond 2 Å, or if it's over twice its error and five went beyond 6 Å. The element then diffuses if two went beyond 6 Å, and otherwise D is an upper limit. Short of that, it changes place if any atom went beyond 2 Å, and strays if over a quarter of its atoms didn't keep to one site. Otherwise it vibrates, off its site if half its atoms ended over 0.5 Å from any. The box counts as shifted if a fifth of every element went beyond 2 Å, or lay off its sites once relaxed (half, if that changed the energy by over 1.5 meV per atom). U and B are then upper limits, and only an element that went half as far again as any other gets a D. A run that lost its order gets no D, which would not be this crystal's.

| T (K) | Element | Atoms | Kept one site | Median from a site (Å) | U (Å²) | B (Å²) | Over 2 Å | Over 6 Å | Furthest (Å) | D (cm²/s) | Verdict |
| --- | --- | --- | --- | --- | --- | --- | --- | --- | --- | --- | --- |
| 300 | F | 216 | 216 | 0.06 | 0.0185 ± 0.0002 | 1.46 ± 0.01 | 0 | 0 | 0.3 | not resolved | vibrates |
| 300 | Ti | 36 | 36 | 0.04 | 0.0075 ± 0.0001 | 0.59 ± 0.01 | 0 | 0 | 0.1 | not resolved | vibrates |
| 300 | Co | 6 | 6 | 0.02 | 0.0085 ± 0.0004 | 0.67 ± 0.03 | 0 | 0 | 0.0 | not resolved | vibrates |
| 300 | Sb | 6 | 6 | 0.04 | 0.0087 ± 0.0005 | 0.69 ± 0.04 | 0 | 0 | 0.1 | not resolved | vibrates |
| 300 | Yb | 6 | 6 | 0.03 | 0.0067 ± 0.0003 | 0.53 ± 0.02 | 0 | 0 | 0.1 | not resolved | vibrates |
| 300 | Au | 6 | 6 | 0.04 | 0.0085 ± 0.0005 | 0.67 ± 0.04 | 0 | 0 | 0.1 | not resolved | vibrates |
| 450 | F | 216 | 206 | 0.07 | 0.0293 ± 0.0006 | 2.31 ± 0.05 | 0 | 0 | 0.3 | not resolved | vibrates |
| 450 | Ti | 36 | 36 | 0.04 | 0.0123 ± 0.0004 | 0.97 ± 0.03 | 0 | 0 | 0.1 | not resolved | vibrates |
| 450 | Co | 6 | 6 | 0.03 | 0.0140 ± 0.0009 | 1.10 ± 0.07 | 0 | 0 | 0.1 | not resolved | vibrates |
| 450 | Sb | 6 | 6 | 0.05 | 0.0127 ± 0.0008 | 1.00 ± 0.06 | 0 | 0 | 0.1 | not resolved | vibrates |
| 450 | Yb | 6 | 6 | 0.04 | 0.0106 ± 0.0007 | 0.84 ± 0.06 | 0 | 0 | 0.1 | not resolved | vibrates |
| 450 | Au | 6 | 6 | 0.04 | 0.0144 ± 0.0011 | 1.14 ± 0.09 | 0 | 0 | 0.1 | not resolved | vibrates |
| 600 | F | 216 | 192 | 0.17 | 0.0441 ± 0.0008 | 3.48 ± 0.06 | 0 | 0 | 1.3 | not resolved | vibrates |
| 600 | Ti | 36 | 36 | 0.12 | 0.0198 ± 0.0006 | 1.56 ± 0.05 | 0 | 0 | 0.3 | not resolved | vibrates |
| 600 | Co | 6 | 6 | 0.09 | 0.0186 ± 0.0007 | 1.47 ± 0.05 | 0 | 0 | 0.1 | not resolved | vibrates |
| 600 | Sb | 6 | 6 | 0.13 | 0.0201 ± 0.0009 | 1.59 ± 0.07 | 0 | 0 | 0.2 | not resolved | vibrates |
| 600 | Yb | 6 | 6 | 0.13 | 0.0179 ± 0.0004 | 1.42 ± 0.03 | 0 | 0 | 0.3 | not resolved | vibrates |
| 600 | Au | 6 | 2 | 0.80 | none | none | 0 | 0 | 1.2 | not resolved | strays |
| 725 | F | 216 | 185 | 0.22 | 0.0603 ± 0.0015 | 4.76 ± 0.12 | 4 | 0 | 2.9 | not resolved | changes place |
| 725 | Ti | 36 | 34 | 0.14 | 0.0269 ± 0.0015 | 2.12 ± 0.12 | 0 | 0 | 0.4 | not resolved | vibrates |
| 725 | Co | 6 | 5 | 0.12 | 0.0327 ± 0.0078 | 2.58 ± 0.61 | 0 | 0 | 1.6 | not resolved | vibrates |
| 725 | Sb | 6 | 6 | 0.22 | 0.0337 ± 0.0071 | 2.66 ± 0.56 | 0 | 0 | 0.4 | not resolved | vibrates |
| 725 | Yb | 6 | 6 | 0.11 | 0.0245 ± 0.0020 | 1.93 ± 0.16 | 0 | 0 | 0.2 | not resolved | vibrates |
| 725 | Au | 6 | 5 | 0.15 | 0.0531 ± 0.0501 | 4.19 ± 3.96 | 0 | 0 | 0.6 | not resolved | vibrates |
| 875 | F | 216 | 5 | 1.10 | at most 0.1291 | at most 10.19 | 85 | 1 | 6.3 | not given | order lost |
| 875 | Ti | 36 | 5 | 0.88 | at most 0.0791 | at most 6.25 | 4 | 0 | 4.3 | not given | order lost |
| 875 | Co | 6 | 0 | 1.98 | none | none | 4 | 0 | 2.9 | not given | order lost |
| 875 | Sb | 6 | 0 | 0.97 | none | none | 0 | 0 | 1.9 | not given | order lost |
| 875 | Yb | 6 | 0 | 0.92 | none | none | 0 | 0 | 1.4 | not given | order lost |
| 875 | Au | 6 | 0 | 1.79 | none | none | 4 | 0 | 3.7 | not given | order lost |

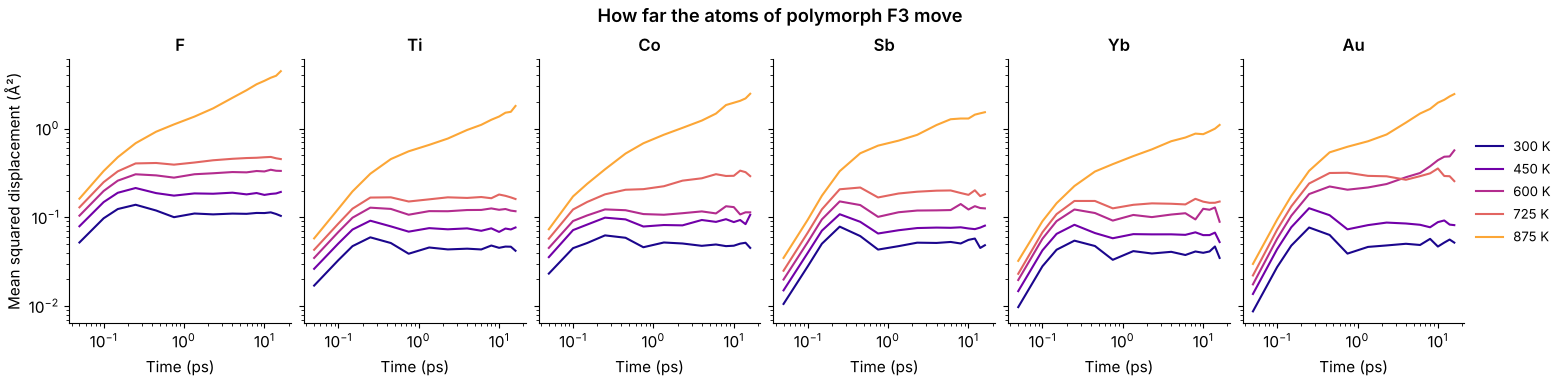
Each element's mean squared displacement against time in polymorph F3, with no defects put in. A level line is bounded motion, such as vibration or a group's turning, and one that keeps rising is hopping, diffusion or the sliding of layers or chains, or, in a run that lost its order, flow.

### Radial distributions

g(r) is the density of one element's atoms at a distance r from another's, over their mean density. It was gathered in the mean cell in steps of 0.05 Å, and is printed in steps of 0.1 Å from the first that isn't empty.

At 300 K:

| r (Å) | F–F | F–Ti | F–Co | F–Sb | F–Yb | F–Au | Ti–Ti | Ti–Co | Ti–Sb | Ti–Yb | Ti–Au | Co–Co | Co–Sb | Co–Yb | Co–Au | Sb–Sb | Sb–Yb | Sb–Au | Yb–Yb | Yb–Au | Au–Au |
| --- | --- | --- | --- | --- | --- | --- | --- | --- | --- | --- | --- | --- | --- | --- | --- | --- | --- | --- | --- | --- | --- |
| 1.65 | 0 | 0.63 | 0 | 0 | 0 | 0 | 0 | 0 | 0 | 0 | 0 | 0 | 0 | 0 | 0 | 0 | 0 | 0 | 0 | 0 | 0 |
| 1.75 | 0 | 5.72 | 0 | 0.46 | 0 | 0 | 0 | 0 | 0 | 0 | 0 | 0 | 0 | 0 | 0 | 0 | 0 | 0 | 0 | 0 | 0 |
| 1.85 | 0 | 8.36 | 0.25 | 15.99 | 0 | 0 | 0 | 0 | 0 | 0 | 0 | 0 | 0 | 0 | 0 | 0 | 0 | 0 | 0 | 0 | 0 |
| 1.95 | 0 | 6.78 | 5.22 | 6.91 | 0 | 0.24 | 0 | 0 | 0 | 0 | 0 | 0 | 0 | 0 | 0 | 0 | 0 | 0 | 0 | 0 | 0 |
| 2.05 | 0 | 2.10 | 9.66 | 0.51 | 0.36 | 4.38 | 0 | 0 | 0 | 0 | 0 | 0 | 0 | 0 | 0 | 0 | 0 | 0 | 0 | 0 | 0 |
| 2.15 | 0 | 0.42 | 3.89 | 0 | 5.20 | 5.82 | 0 | 0 | 0 | 0 | 0 | 0 | 0 | 0 | 0 | 0 | 0 | 0 | 0 | 0 | 0 |
| 2.25 | 0.03 | 0.04 | 0.81 | 0 | 9.24 | 1.78 | 0 | 0 | 0 | 0 | 0 | 0 | 0 | 0 | 0 | 0 | 0 | 0 | 0 | 0 | 0 |
| 2.35 | 0.29 | 0.01 | 0.16 | 0 | 5.43 | 0.24 | 0 | 0 | 0 | 0 | 0 | 0 | 0 | 0 | 0 | 0 | 0 | 0 | 0 | 0 | 0 |
| 2.45 | 1.12 | 0 | 0.05 | 0 | 1.38 | 0.31 | 0 | 0 | 0 | 0 | 0 | 0 | 0 | 0 | 0 | 0 | 0 | 0 | 0 | 0 | 0 |
| 2.55 | 2.89 | 0 | 0 | 0 | 0.24 | 1.08 | 0 | 0 | 0 | 0 | 0 | 0 | 0 | 0 | 0 | 0 | 0 | 0 | 0 | 0 | 0 |
| 2.65 | 3.80 | 0 | 0.01 | 0 | 0.03 | 1.41 | 0 | 0 | 0 | 0 | 0 | 0 | 0 | 0 | 0 | 0 | 0 | 0 | 0 | 0 | 0 |
| 2.75 | 3.05 | 0 | 0.01 | 0 | 0.02 | 1.12 | 0 | 0 | 0 | 0 | 0 | 0 | 0 | 0 | 0 | 0 | 0 | 0 | 0 | 0 | 0 |
| 2.85 | 1.96 | 0 | 0.01 | 0 | 0.01 | 0.75 | 0 | 0 | 0 | 0 | 0 | 0 | 0 | 0 | 0 | 0 | 0 | 0 | 0 | 0 | 0 |
| 2.95 | 1.30 | 0 | 0.05 | 0 | 0.02 | 0.46 | 0 | 0 | 0 | 0 | 0 | 0 | 0 | 0 | 0 | 0 | 0 | 0 | 0 | 0 | 0 |
| 3.05 | 1.00 | 0.02 | 0.18 | 0 | 0 | 0.36 | 0 | 0 | 0 | 0 | 0 | 0 | 0 | 0 | 0 | 0 | 0 | 0 | 0 | 0 | 0 |
| 3.15 | 0.88 | 0.08 | 0.30 | 0 | 0 | 0.30 | 0 | 0 | 0 | 0 | 0 | 0 | 0 | 0 | 0 | 0 | 0 | 0 | 0 | 0 | 0 |
| 3.25 | 0.73 | 0.20 | 0.49 | 0.03 | 0 | 0.35 | 0 | 0 | 0 | 1.05 | 0 | 0 | 0 | 0 | 0 | 0 | 0 | 0 | 0 | 0 | 0 |
| 3.35 | 0.65 | 0.37 | 0.40 | 0.13 | 0.09 | 0.44 | 0 | 0 | 0 | 6.88 | 0 | 0 | 0 | 0 | 0 | 0 | 0 | 0 | 0 | 0 | 0 |
| 3.45 | 0.57 | 0.51 | 0.60 | 0.47 | 0.15 | 0.56 | 0 | 0 | 0 | 5.97 | 0 | 0 | 0 | 0 | 0 | 0 | 0 | 0 | 0 | 0 | 0 |
| 3.55 | 0.57 | 0.76 | 0.51 | 1.18 | 0.26 | 0.63 | 0.13 | 0.60 | 0 | 0.72 | 0 | 0 | 0.40 | 0 | 0 | 0 | 0 | 0 | 0 | 0 | 0 |
| 3.65 | 0.83 | 1.10 | 0.92 | 1.74 | 0.41 | 0.80 | 1.84 | 4.28 | 0 | 0.04 | 0.52 | 0 | 4.29 | 0 | 0 | 0 | 0 | 0 | 0 | 0 | 0 |
| 3.75 | 1.02 | 1.41 | 1.40 | 1.98 | 0.54 | 0.87 | 5.35 | 9.42 | 0 | 0.04 | 3.51 | 0 | 17.36 | 0 | 0 | 0 | 0 | 0 | 0 | 0 | 0 |
| 3.85 | 0.82 | 1.51 | 1.71 | 2.17 | 0.95 | 1.09 | 3.86 | 7.49 | 0 | 1.17 | 7.31 | 0 | 29.97 | 0 | 0 | 0 | 0 | 0 | 0 | 0 | 0 |
| 3.95 | 0.65 | 1.53 | 1.90 | 1.90 | 1.32 | 1.14 | 0.67 | 1.47 | 0 | 3.35 | 7.37 | 0 | 13.60 | 0 | 0 | 0 | 0 | 0 | 0 | 0 | 0 |
| 4.05 | 0.72 | 1.45 | 1.66 | 1.62 | 1.37 | 1.35 | 0.01 | 0.38 | 0 | 7.48 | 4.03 | 0 | 2.80 | 0 | 0 | 0 | 0 | 0 | 0 | 0 | 0 |
| 4.15 | 0.78 | 1.50 | 1.68 | 1.23 | 1.62 | 1.55 | 0.01 | 0.05 | 0.02 | 6.49 | 3.14 | 0 | 0.30 | 0 | 0 | 0 | 0 | 0 | 0 | 0 | 0 |
| 4.25 | 0.80 | 1.66 | 1.70 | 1.10 | 1.63 | 1.73 | 0 | 0 | 0.11 | 1.62 | 3.17 | 0 | 0 | 0 | 0 | 0 | 0 | 0 | 0 | 0 | 0 |
| 4.35 | 0.81 | 1.68 | 1.71 | 1.39 | 1.52 | 1.77 | 0 | 0.02 | 0.58 | 0.23 | 3.22 | 0 | 0 | 0 | 0 | 0 | 0 | 0.09 | 0 | 0 | 0 |
| 4.45 | 0.75 | 1.57 | 1.73 | 1.36 | 1.36 | 1.74 | 0 | 0.01 | 1.22 | 0 | 2.24 | 0 | 0 | 0 | 0 | 0 | 0 | 0.68 | 0 | 0 | 0 |
| 4.55 | 0.76 | 1.43 | 1.48 | 1.27 | 1.57 | 1.91 | 0.09 | 0.05 | 1.95 | 0 | 0.90 | 0 | 0 | 0 | 0 | 0 | 0 | 2.53 | 0 | 0 | 0 |
| 4.65 | 0.81 | 1.17 | 1.27 | 1.15 | 1.79 | 1.63 | 0.41 | 0.31 | 2.92 | 0 | 0.46 | 0 | 0 | 0 | 0 | 0 | 0 | 5.86 | 0 | 0 | 0 |
| 4.75 | 0.90 | 0.99 | 0.95 | 1.11 | 2.05 | 1.37 | 0.99 | 0.63 | 3.35 | 0 | 0.06 | 0 | 0 | 0 | 0 | 0 | 0 | 6.08 | 0 | 0 | 0 |
| 4.85 | 1.05 | 0.83 | 0.64 | 0.98 | 1.83 | 1.11 | 1.32 | 1.06 | 3.26 | 0 | 0.12 | 0 | 0 | 0 | 0 | 0 | 0 | 3.74 | 0 | 0.07 | 0.14 |
| 4.95 | 1.22 | 0.65 | 0.54 | 0.83 | 1.20 | 1.09 | 1.39 | 0.96 | 3.22 | 0 | 0.53 | 0.69 | 0 | 0 | 0 | 0.83 | 0 | 2.77 | 0 | 0.28 | 0.96 |
| 5.05 | 1.37 | 0.58 | 0.52 | 0.71 | 0.60 | 0.91 | 1.57 | 0.61 | 3.03 | 0.02 | 1.10 | 4.76 | 0 | 0 | 0 | 2.91 | 0.93 | 0.67 | 2.51 | 2.38 | 3.98 |
| 5.15 | 1.53 | 0.50 | 0.43 | 0.73 | 0.34 | 0.57 | 2.80 | 0.92 | 3.13 | 0.12 | 1.48 | 10.82 | 0 | 0 | 0 | 11.59 | 1.53 | 0.13 | 11.45 | 3.18 | 12.21 |
| 5.25 | 1.53 | 0.53 | 0.59 | 0.70 | 0.26 | 0.47 | 3.64 | 1.48 | 3.00 | 0.60 | 1.59 | 10.82 | 0 | 0 | 0 | 11.67 | 3.30 | 0 | 15.59 | 5.34 | 9.44 |
| 5.35 | 1.42 | 0.67 | 0.90 | 0.70 | 0.31 | 0.40 | 2.66 | 1.53 | 2.16 | 0.88 | 1.67 | 7.10 | 0 | 0 | 0.06 | 7.71 | 4.91 | 0 | 6.64 | 4.37 | 7.34 |
| 5.45 | 1.25 | 0.90 | 1.04 | 0.67 | 0.34 | 0.43 | 1.62 | 1.09 | 1.60 | 0.83 | 1.46 | 2.51 | 0 | 0 | 0.68 | 2.06 | 4.68 | 0 | 0.80 | 2.12 | 2.51 |
| 5.55 | 1.07 | 0.99 | 1.25 | 0.62 | 0.42 | 0.68 | 1.09 | 0.75 | 0.93 | 0.32 | 0.87 | 0.44 | 0 | 0 | 2.03 | 0.33 | 1.77 | 0 | 0.11 | 0.49 | 0.55 |
| 5.65 | 0.96 | 0.89 | 1.38 | 0.61 | 0.51 | 1.04 | 0.82 | 0.73 | 0.27 | 0.12 | 0.26 | 0 | 0 | 0 | 4.23 | 0 | 0.48 | 0 | 0 | 1.38 | 0 |

At 450 K:

| r (Å) | F–F | F–Ti | F–Co | F–Sb | F–Yb | F–Au | Ti–Ti | Ti–Co | Ti–Sb | Ti–Yb | Ti–Au | Co–Co | Co–Sb | Co–Yb | Co–Au | Sb–Sb | Sb–Yb | Sb–Au | Yb–Yb | Yb–Au | Au–Au |
| --- | --- | --- | --- | --- | --- | --- | --- | --- | --- | --- | --- | --- | --- | --- | --- | --- | --- | --- | --- | --- | --- |
| 1.65 | 0 | 0.98 | 0 | 0 | 0 | 0 | 0 | 0 | 0 | 0 | 0 | 0 | 0 | 0 | 0 | 0 | 0 | 0 | 0 | 0 | 0 |
| 1.75 | 0 | 5.78 | 0 | 1.62 | 0 | 0 | 0 | 0 | 0 | 0 | 0 | 0 | 0 | 0 | 0 | 0 | 0 | 0 | 0 | 0 | 0 |
| 1.85 | 0 | 7.80 | 0.90 | 14.09 | 0 | 0 | 0 | 0 | 0 | 0 | 0 | 0 | 0 | 0 | 0 | 0 | 0 | 0 | 0 | 0 | 0 |
| 1.95 | 0 | 6.44 | 5.53 | 7.44 | 0.04 | 0.63 | 0 | 0 | 0 | 0 | 0 | 0 | 0 | 0 | 0 | 0 | 0 | 0 | 0 | 0 | 0 |
| 2.05 | 0 | 2.35 | 7.74 | 0.81 | 1.08 | 4.15 | 0 | 0 | 0 | 0 | 0 | 0 | 0 | 0 | 0 | 0 | 0 | 0 | 0 | 0 | 0 |
| 2.15 | 0 | 0.61 | 3.88 | 0 | 5.37 | 5.06 | 0 | 0 | 0 | 0 | 0 | 0 | 0 | 0 | 0 | 0 | 0 | 0 | 0 | 0 | 0 |
| 2.25 | 0.08 | 0.11 | 1.41 | 0.01 | 7.97 | 1.97 | 0 | 0 | 0 | 0 | 0 | 0 | 0 | 0 | 0 | 0 | 0 | 0 | 0 | 0 | 0 |
| 2.35 | 0.44 | 0.02 | 0.44 | 0 | 4.60 | 0.65 | 0 | 0 | 0 | 0 | 0 | 0 | 0 | 0 | 0 | 0 | 0 | 0 | 0 | 0 | 0 |
| 2.45 | 1.39 | 0.01 | 0.10 | 0 | 1.93 | 0.45 | 0 | 0 | 0 | 0 | 0 | 0 | 0 | 0 | 0 | 0 | 0 | 0 | 0 | 0 | 0 |
| 2.55 | 2.76 | 0 | 0.01 | 0 | 0.52 | 1.06 | 0 | 0 | 0 | 0 | 0 | 0 | 0 | 0 | 0 | 0 | 0 | 0 | 0 | 0 | 0 |
| 2.65 | 3.42 | 0 | 0.01 | 0 | 0.09 | 1.08 | 0 | 0 | 0 | 0 | 0 | 0 | 0 | 0 | 0 | 0 | 0 | 0 | 0 | 0 | 0 |
| 2.75 | 2.87 | 0 | 0.03 | 0 | 0.04 | 0.95 | 0 | 0 | 0 | 0 | 0 | 0 | 0 | 0 | 0 | 0 | 0 | 0 | 0 | 0 | 0 |
| 2.85 | 1.98 | 0 | 0.04 | 0 | 0.01 | 0.76 | 0 | 0 | 0 | 0 | 0 | 0 | 0 | 0 | 0 | 0 | 0 | 0 | 0 | 0 | 0 |
| 2.95 | 1.38 | 0.01 | 0.10 | 0 | 0.02 | 0.52 | 0 | 0 | 0 | 0 | 0 | 0 | 0 | 0 | 0 | 0 | 0 | 0 | 0 | 0 | 0 |
| 3.05 | 1.02 | 0.05 | 0.16 | 0 | 0.05 | 0.43 | 0 | 0 | 0 | 0 | 0 | 0 | 0 | 0 | 0 | 0 | 0 | 0 | 0 | 0 | 0 |
| 3.15 | 0.85 | 0.14 | 0.31 | 0.01 | 0.02 | 0.42 | 0 | 0 | 0 | 0.03 | 0 | 0 | 0 | 0 | 0 | 0 | 0 | 0 | 0 | 0 | 0 |
| 3.25 | 0.74 | 0.23 | 0.35 | 0.08 | 0.05 | 0.39 | 0 | 0 | 0 | 1.25 | 0 | 0 | 0 | 0 | 0 | 0 | 0 | 0 | 0 | 0 | 0 |
| 3.35 | 0.66 | 0.37 | 0.41 | 0.21 | 0.10 | 0.44 | 0 | 0 | 0 | 5.71 | 0 | 0 | 0 | 0 | 0 | 0 | 0 | 0 | 0 | 0 | 0 |
| 3.45 | 0.60 | 0.50 | 0.59 | 0.52 | 0.21 | 0.47 | 0.03 | 0.14 | 0 | 5.28 | 0 | 0 | 0 | 0 | 0 | 0 | 0 | 0 | 0 | 0 | 0 |
| 3.55 | 0.63 | 0.76 | 0.72 | 1.13 | 0.26 | 0.64 | 0.36 | 0.82 | 0 | 1.34 | 0.07 | 0 | 1.34 | 0 | 0 | 0 | 0 | 0 | 0 | 0 | 0 |
| 3.65 | 0.84 | 1.04 | 1.11 | 1.63 | 0.41 | 0.78 | 1.89 | 4.02 | 0 | 0.34 | 0.87 | 0 | 5.57 | 0 | 0 | 0 | 0 | 0 | 0 | 0 | 0 |
| 3.75 | 1.01 | 1.28 | 1.23 | 2.00 | 0.67 | 0.89 | 4.40 | 7.72 | 0 | 0.34 | 3.28 | 0 | 18.43 | 0 | 0 | 0 | 0 | 0 | 0 | 0 | 0 |
| 3.85 | 0.84 | 1.45 | 1.58 | 1.88 | 0.95 | 1.02 | 3.85 | 7.04 | 0 | 1.81 | 6.48 | 0 | 25.25 | 0 | 0 | 0 | 0 | 0 | 0 | 0 | 0 |
| 3.95 | 0.69 | 1.46 | 1.68 | 1.86 | 1.22 | 1.04 | 1.20 | 2.88 | 0 | 4.02 | 6.97 | 0 | 14.54 | 0 | 0 | 0 | 0 | 0 | 0 | 0 | 0 |
| 4.05 | 0.70 | 1.45 | 1.67 | 1.57 | 1.52 | 1.39 | 0.12 | 0.76 | 0.02 | 6.56 | 4.96 | 0 | 3.43 | 0 | 0 | 0 | 0 | 0 | 0 | 0 | 0 |
| 4.15 | 0.77 | 1.53 | 1.76 | 1.37 | 1.41 | 1.62 | 0.01 | 0.15 | 0.05 | 5.39 | 3.07 | 0 | 0.60 | 0 | 0 | 0 | 0 | 0 | 0 | 0 | 0 |
| 4.25 | 0.79 | 1.69 | 1.71 | 1.36 | 1.51 | 1.69 | 0 | 0.05 | 0.30 | 2.36 | 3.09 | 0 | 0.09 | 0 | 0 | 0 | 0 | 0 | 0 | 0 | 0 |
| 4.35 | 0.79 | 1.68 | 1.77 | 1.35 | 1.54 | 1.77 | 0 | 0.02 | 0.52 | 0.50 | 2.65 | 0 | 0 | 0 | 0 | 0 | 0 | 0.18 | 0 | 0 | 0 |
| 4.45 | 0.79 | 1.60 | 1.67 | 1.23 | 1.50 | 1.79 | 0.01 | 0.07 | 1.20 | 0.07 | 2.19 | 0 | 0 | 0 | 0 | 0 | 0 | 1.45 | 0 | 0 | 0 |
| 4.55 | 0.79 | 1.41 | 1.53 | 1.27 | 1.61 | 1.88 | 0.08 | 0.19 | 2.02 | 0 | 1.27 | 0 | 0 | 0 | 0 | 0 | 0 | 3.19 | 0 | 0 | 0 |
| 4.65 | 0.83 | 1.20 | 1.27 | 1.16 | 1.66 | 1.57 | 0.48 | 0.35 | 2.55 | 0 | 0.62 | 0 | 0 | 0 | 0 | 0 | 0 | 4.88 | 0 | 0 | 0.16 |
| 4.75 | 0.91 | 1.00 | 1.03 | 1.03 | 1.98 | 1.43 | 0.83 | 0.59 | 3.19 | 0 | 0.30 | 0.15 | 0 | 0 | 0 | 0 | 0 | 5.05 | 0 | 0 | 0.15 |
| 4.85 | 1.04 | 0.83 | 0.74 | 0.98 | 1.65 | 1.21 | 1.17 | 0.74 | 3.49 | 0 | 0.30 | 0.72 | 0 | 0 | 0 | 0.14 | 0 | 4.41 | 0.43 | 0 | 1.30 |
| 4.95 | 1.22 | 0.70 | 0.53 | 0.79 | 1.24 | 1.07 | 1.51 | 1.09 | 3.15 | 0 | 0.73 | 1.66 | 0 | 0 | 0 | 1.66 | 0 | 2.01 | 1.52 | 0.69 | 2.49 |
| 5.05 | 1.33 | 0.58 | 0.47 | 0.84 | 0.72 | 0.76 | 2.22 | 0.67 | 2.71 | 0.04 | 0.75 | 6.12 | 0 | 0 | 0 | 4.92 | 0.47 | 1.07 | 5.45 | 1.53 | 5.99 |
| 5.15 | 1.45 | 0.57 | 0.52 | 0.74 | 0.39 | 0.67 | 2.80 | 1.02 | 2.82 | 0.27 | 1.36 | 9.23 | 0 | 0 | 0 | 10.66 | 1.28 | 0.39 | 8.84 | 3.71 | 8.97 |
| 5.25 | 1.46 | 0.57 | 0.61 | 0.75 | 0.31 | 0.43 | 3.06 | 1.06 | 2.49 | 0.49 | 1.40 | 9.86 | 0 | 0 | 0 | 11.72 | 2.15 | 0.06 | 11.98 | 4.07 | 7.53 |
| 5.35 | 1.35 | 0.66 | 0.84 | 0.69 | 0.34 | 0.44 | 2.46 | 1.48 | 2.52 | 0.74 | 1.36 | 5.95 | 0 | 0 | 0.06 | 5.60 | 3.68 | 0 | 7.25 | 4.46 | 6.06 |
| 5.45 | 1.24 | 0.86 | 1.01 | 0.65 | 0.34 | 0.43 | 1.72 | 1.17 | 1.94 | 0.67 | 1.13 | 2.29 | 0 | 0 | 0.74 | 1.61 | 4.30 | 0 | 1.49 | 2.18 | 2.85 |
| 5.55 | 1.10 | 0.91 | 1.18 | 0.65 | 0.42 | 0.64 | 1.15 | 0.97 | 1.18 | 0.51 | 1.06 | 1.33 | 0 | 0 | 2.32 | 1.00 | 3.14 | 0 | 0.45 | 1.27 | 1.44 |
| 5.65 | 0.99 | 0.85 | 1.22 | 0.66 | 0.60 | 0.98 | 0.90 | 0.93 | 0.45 | 0.13 | 0.67 | 0.21 | 0 | 0 | 3.04 | 0.21 | 1.28 | 0 | 0.11 | 1.86 | 0.54 |

At 600 K:

| r (Å) | F–F | F–Ti | F–Co | F–Sb | F–Yb | F–Au | Ti–Ti | Ti–Co | Ti–Sb | Ti–Yb | Ti–Au | Co–Co | Co–Sb | Co–Yb | Co–Au | Sb–Sb | Sb–Yb | Sb–Au | Yb–Yb | Yb–Au | Au–Au |
| --- | --- | --- | --- | --- | --- | --- | --- | --- | --- | --- | --- | --- | --- | --- | --- | --- | --- | --- | --- | --- | --- |
| 1.65 | 0 | 1.20 | 0 | 0 | 0 | 0 | 0 | 0 | 0 | 0 | 0 | 0 | 0 | 0 | 0 | 0 | 0 | 0 | 0 | 0 | 0 |
| 1.75 | 0 | 6.17 | 0.02 | 1.72 | 0 | 0 | 0 | 0 | 0 | 0 | 0 | 0 | 0 | 0 | 0 | 0 | 0 | 0 | 0 | 0 | 0 |
| 1.85 | 0 | 7.32 | 1.59 | 13.91 | 0 | 0.03 | 0 | 0 | 0 | 0 | 0 | 0 | 0 | 0 | 0 | 0 | 0 | 0 | 0 | 0 | 0 |
| 1.95 | 0 | 6.12 | 5.62 | 7.68 | 0.10 | 0.75 | 0 | 0 | 0 | 0 | 0 | 0 | 0 | 0 | 0 | 0 | 0 | 0 | 0 | 0 | 0 |
| 2.05 | 0 | 2.62 | 6.99 | 1.11 | 1.90 | 4.11 | 0 | 0 | 0 | 0 | 0 | 0 | 0 | 0 | 0 | 0 | 0 | 0 | 0 | 0 | 0 |
| 2.15 | 0.01 | 0.79 | 4.09 | 0.04 | 6.11 | 3.91 | 0 | 0 | 0 | 0 | 0 | 0 | 0 | 0 | 0 | 0 | 0 | 0 | 0 | 0 | 0 |
| 2.25 | 0.11 | 0.25 | 1.41 | 0 | 6.68 | 1.80 | 0 | 0 | 0 | 0 | 0 | 0 | 0 | 0 | 0 | 0 | 0 | 0 | 0 | 0 | 0 |
| 2.35 | 0.55 | 0.07 | 0.55 | 0 | 3.65 | 0.95 | 0 | 0 | 0 | 0 | 0 | 0 | 0 | 0 | 0 | 0 | 0 | 0 | 0 | 0 | 0 |
| 2.45 | 1.58 | 0.01 | 0.17 | 0 | 1.71 | 0.77 | 0 | 0 | 0 | 0 | 0 | 0 | 0 | 0 | 0 | 0 | 0 | 0 | 0 | 0 | 0 |
| 2.55 | 2.65 | 0.01 | 0.07 | 0 | 0.53 | 0.88 | 0 | 0 | 0 | 0 | 0 | 0 | 0 | 0 | 0 | 0 | 0 | 0 | 0 | 0 | 0 |
| 2.65 | 3.08 | 0 | 0.01 | 0 | 0.35 | 0.84 | 0 | 0 | 0 | 0 | 0 | 0 | 0 | 0 | 0 | 0 | 0 | 0 | 0 | 0 | 0 |
| 2.75 | 2.76 | 0 | 0.03 | 0 | 0.22 | 0.90 | 0 | 0 | 0 | 0 | 0 | 0 | 0 | 0 | 0 | 0 | 0 | 0 | 0 | 0 | 0 |
| 2.85 | 2.00 | 0.01 | 0.04 | 0 | 0.09 | 0.75 | 0 | 0 | 0 | 0 | 0 | 0 | 0 | 0 | 0 | 0 | 0 | 0 | 0 | 0 | 0 |
| 2.95 | 1.45 | 0.01 | 0.07 | 0 | 0.06 | 0.84 | 0 | 0 | 0 | 0 | 0 | 0 | 0 | 0 | 0 | 0 | 0 | 0 | 0 | 0 | 0 |
| 3.05 | 1.07 | 0.05 | 0.08 | 0.01 | 0.07 | 0.68 | 0 | 0 | 0 | 0 | 0 | 0 | 0 | 0 | 0 | 0 | 0 | 0 | 0 | 0 | 0 |
| 3.15 | 0.87 | 0.09 | 0.21 | 0.03 | 0.06 | 0.74 | 0 | 0 | 0 | 0.09 | 0 | 0 | 0 | 0 | 0 | 0 | 0 | 0 | 0 | 0 | 0 |
| 3.25 | 0.73 | 0.19 | 0.31 | 0.08 | 0.09 | 0.67 | 0 | 0 | 0 | 1.47 | 0.14 | 0 | 0 | 0 | 0 | 0 | 0 | 0 | 0 | 0 | 0 |
| 3.35 | 0.67 | 0.39 | 0.43 | 0.27 | 0.14 | 0.76 | 0 | 0.03 | 0 | 3.90 | 1.15 | 0 | 0 | 0 | 0 | 0 | 0 | 0 | 0 | 0 | 0 |
| 3.45 | 0.62 | 0.58 | 0.69 | 0.59 | 0.21 | 0.73 | 0.04 | 0.39 | 0 | 3.66 | 1.80 | 0 | 0 | 0 | 0 | 0 | 0 | 0 | 0 | 0 | 0 |
| 3.55 | 0.67 | 0.77 | 0.83 | 0.96 | 0.35 | 0.77 | 0.48 | 1.33 | 0 | 1.99 | 2.30 | 0 | 0.83 | 0 | 0 | 0 | 0 | 0 | 0 | 0 | 0 |
| 3.65 | 0.88 | 1.07 | 0.97 | 1.33 | 0.44 | 0.76 | 1.53 | 4.84 | 0 | 0.94 | 2.91 | 0 | 5.71 | 0 | 0 | 0 | 0 | 0 | 0 | 0 | 0 |
| 3.75 | 0.97 | 1.24 | 1.26 | 1.56 | 0.74 | 0.90 | 4.13 | 7.07 | 0 | 1.01 | 3.27 | 0 | 14.79 | 0 | 0 | 0 | 0 | 0 | 0 | 0 | 0 |
| 3.85 | 0.84 | 1.31 | 1.34 | 1.65 | 1.05 | 0.85 | 3.51 | 6.00 | 0 | 1.99 | 4.06 | 0 | 21.10 | 0 | 0 | 0 | 0 | 0.12 | 0 | 0 | 0 |
| 3.95 | 0.71 | 1.38 | 1.65 | 1.71 | 1.24 | 1.07 | 1.87 | 2.91 | 0.02 | 4.56 | 4.61 | 0 | 18.22 | 0 | 0 | 0 | 0 | 0.11 | 0 | 0 | 0 |
| 4.05 | 0.72 | 1.44 | 1.79 | 1.75 | 1.48 | 1.14 | 0.36 | 1.26 | 0 | 7.11 | 3.18 | 0 | 6.82 | 0 | 0 | 0 | 0 | 0.21 | 0 | 0 | 0 |
| 4.15 | 0.75 | 1.46 | 1.74 | 1.56 | 1.60 | 1.24 | 0.10 | 0.29 | 0.05 | 5.44 | 2.17 | 0 | 1.82 | 0 | 0 | 0 | 0 | 0.70 | 0 | 0 | 0 |
| 4.25 | 0.76 | 1.58 | 2.00 | 1.61 | 1.58 | 1.37 | 0 | 0.05 | 0.08 | 2.39 | 2.07 | 0 | 0.29 | 0 | 0 | 0 | 0 | 0.58 | 0 | 0 | 0 |
| 4.35 | 0.77 | 1.59 | 1.93 | 1.52 | 1.42 | 1.33 | 0.03 | 0.11 | 0.34 | 0.54 | 1.58 | 0 | 0.18 | 0 | 0 | 0 | 0 | 0.83 | 0 | 0 | 0.19 |
| 4.45 | 0.79 | 1.57 | 1.82 | 1.51 | 1.57 | 1.38 | 0.04 | 0.07 | 0.89 | 0.06 | 1.48 | 0 | 0 | 0 | 0 | 0 | 0 | 2.02 | 0 | 0 | 0.17 |
| 4.55 | 0.82 | 1.45 | 1.44 | 1.28 | 1.51 | 1.48 | 0.13 | 0.08 | 1.59 | 0.03 | 1.45 | 0.17 | 0 | 0 | 0 | 0 | 0 | 4.35 | 0 | 0 | 0.33 |
| 4.65 | 0.88 | 1.25 | 1.32 | 1.17 | 1.72 | 1.45 | 0.39 | 0.19 | 2.73 | 0.01 | 1.31 | 0 | 0 | 0 | 0 | 0 | 0 | 3.69 | 0 | 0.08 | 0.32 |
| 4.75 | 0.96 | 1.06 | 1.00 | 0.93 | 1.69 | 1.34 | 0.68 | 0.40 | 3.03 | 0 | 1.02 | 0 | 0 | 0 | 0 | 0.15 | 0 | 3.54 | 0 | 0.16 | 1.39 |
| 4.85 | 1.07 | 0.85 | 0.77 | 0.90 | 1.51 | 1.19 | 1.16 | 0.54 | 3.43 | 0.02 | 0.86 | 0.74 | 0 | 0 | 0 | 0.44 | 0.44 | 3.63 | 0.29 | 0 | 1.48 |
| 4.95 | 1.17 | 0.72 | 0.52 | 0.82 | 1.20 | 1.11 | 1.49 | 0.90 | 3.17 | 0.02 | 0.73 | 1.98 | 0 | 0 | 0 | 1.56 | 1.13 | 2.13 | 1.42 | 0.21 | 2.12 |
| 5.05 | 1.31 | 0.64 | 0.43 | 0.80 | 0.80 | 1.04 | 2.10 | 1.14 | 2.93 | 0.09 | 0.57 | 3.81 | 0 | 0 | 0 | 3.95 | 1.63 | 0.95 | 4.62 | 0.54 | 4.23 |
| 5.15 | 1.36 | 0.64 | 0.48 | 0.77 | 0.56 | 0.99 | 2.33 | 1.17 | 2.79 | 0.18 | 1.03 | 6.96 | 0 | 0 | 0 | 7.33 | 2.10 | 0.72 | 7.60 | 0.79 | 5.37 |
| 5.25 | 1.36 | 0.63 | 0.58 | 0.77 | 0.39 | 0.87 | 2.60 | 1.26 | 2.46 | 0.45 | 1.11 | 7.84 | 0 | 0 | 0.06 | 8.96 | 3.53 | 0.13 | 8.81 | 1.26 | 6.18 |
| 5.35 | 1.30 | 0.71 | 0.72 | 0.71 | 0.39 | 0.90 | 2.41 | 1.32 | 2.15 | 0.58 | 1.18 | 7.66 | 0 | 0 | 0 | 8.63 | 3.39 | 0 | 7.18 | 1.46 | 5.34 |
| 5.45 | 1.25 | 0.85 | 0.90 | 0.74 | 0.39 | 0.77 | 1.85 | 0.95 | 2.15 | 0.65 | 1.41 | 5.28 | 0 | 0 | 0.41 | 3.16 | 2.92 | 0 | 5.28 | 1.76 | 5.03 |
| 5.55 | 1.15 | 0.88 | 1.07 | 0.71 | 0.41 | 0.85 | 1.40 | 0.86 | 1.51 | 0.48 | 1.10 | 2.72 | 0 | 0 | 0.79 | 2.49 | 1.52 | 0 | 1.69 | 2.20 | 1.81 |
| 5.65 | 1.03 | 0.88 | 1.04 | 0.78 | 0.55 | 0.94 | 1.15 | 0.90 | 0.98 | 0.35 | 0.78 | 0.22 | 0 | 0 | 1.58 | 0.77 | 1.04 | 0.05 | 0.66 | 4.09 | 2.18 |
| 5.75 | 0.98 | 0.82 | 1.10 | 0.87 | 0.86 | 0.84 | 0.83 | 0.78 | 0.49 | 0.12 | 0.54 | 0.32 | 0 | 0.21 | 1.89 | 0.21 | 0.47 | 0 | 0 | 4.63 | 0.63 |

At 725 K:

| r (Å) | F–F | F–Ti | F–Co | F–Sb | F–Yb | F–Au | Ti–Ti | Ti–Co | Ti–Sb | Ti–Yb | Ti–Au | Co–Co | Co–Sb | Co–Yb | Co–Au | Sb–Sb | Sb–Yb | Sb–Au | Yb–Yb | Yb–Au | Au–Au |
| --- | --- | --- | --- | --- | --- | --- | --- | --- | --- | --- | --- | --- | --- | --- | --- | --- | --- | --- | --- | --- | --- |
| 1.55 | 0 | 0.01 | 0 | 0 | 0 | 0 | 0 | 0 | 0 | 0 | 0 | 0 | 0 | 0 | 0 | 0 | 0 | 0 | 0 | 0 | 0 |
| 1.65 | 0 | 1.26 | 0 | 0 | 0 | 0 | 0 | 0 | 0 | 0 | 0 | 0 | 0 | 0 | 0 | 0 | 0 | 0 | 0 | 0 | 0 |
| 1.75 | 0 | 6.09 | 0.05 | 2.08 | 0 | 0 | 0 | 0 | 0 | 0 | 0 | 0 | 0 | 0 | 0 | 0 | 0 | 0 | 0 | 0 | 0 |
| 1.85 | 0 | 7.36 | 1.45 | 13.35 | 0 | 0.04 | 0 | 0 | 0 | 0 | 0 | 0 | 0 | 0 | 0 | 0 | 0 | 0 | 0 | 0 | 0 |
| 1.95 | 0 | 6.03 | 5.68 | 7.51 | 0.20 | 1.08 | 0 | 0 | 0 | 0 | 0 | 0 | 0 | 0 | 0 | 0 | 0 | 0 | 0 | 0 | 0 |
| 2.05 | 0 | 2.69 | 6.31 | 1.57 | 2.39 | 3.77 | 0 | 0 | 0 | 0 | 0 | 0 | 0 | 0 | 0 | 0 | 0 | 0 | 0 | 0 | 0 |
| 2.15 | 0.02 | 0.87 | 3.74 | 0.13 | 5.42 | 3.81 | 0 | 0 | 0 | 0 | 0 | 0 | 0 | 0 | 0 | 0 | 0 | 0 | 0 | 0 | 0 |
| 2.25 | 0.18 | 0.29 | 1.84 | 0.02 | 6.45 | 1.89 | 0 | 0 | 0 | 0 | 0 | 0 | 0 | 0 | 0 | 0 | 0 | 0 | 0 | 0 | 0 |
| 2.35 | 0.73 | 0.09 | 0.70 | 0 | 3.74 | 1.19 | 0 | 0 | 0 | 0 | 0 | 0 | 0 | 0 | 0 | 0 | 0 | 0 | 0 | 0 | 0 |
| 2.45 | 1.65 | 0.03 | 0.27 | 0 | 1.67 | 0.98 | 0 | 0 | 0 | 0 | 0 | 0 | 0 | 0 | 0 | 0 | 0 | 0 | 0 | 0 | 0 |
| 2.55 | 2.55 | 0.01 | 0.17 | 0 | 0.90 | 1.12 | 0 | 0 | 0 | 0 | 0 | 0 | 0 | 0 | 0 | 0 | 0 | 0 | 0 | 0 | 0 |
| 2.65 | 2.84 | 0.01 | 0.08 | 0 | 0.46 | 0.99 | 0 | 0 | 0 | 0 | 0 | 0 | 0 | 0 | 0 | 0 | 0 | 0 | 0 | 0 | 0 |
| 2.75 | 2.56 | 0.01 | 0.09 | 0 | 0.21 | 0.96 | 0 | 0 | 0 | 0 | 0 | 0 | 0 | 0 | 0 | 0 | 0 | 0 | 0 | 0 | 0 |
| 2.85 | 2.01 | 0.01 | 0.05 | 0 | 0.11 | 0.67 | 0 | 0 | 0 | 0 | 0 | 0 | 0 | 0 | 0 | 0 | 0 | 0 | 0 | 0 | 0 |
| 2.95 | 1.46 | 0.02 | 0.08 | 0.01 | 0.07 | 0.53 | 0 | 0 | 0 | 0 | 0 | 0 | 0 | 0 | 0 | 0 | 0 | 0 | 0 | 0 | 0 |
| 3.05 | 1.08 | 0.05 | 0.17 | 0.01 | 0.10 | 0.46 | 0 | 0 | 0 | 0 | 0 | 0 | 0 | 0 | 0 | 0 | 0 | 0 | 0 | 0 | 0 |
| 3.15 | 0.89 | 0.11 | 0.31 | 0.05 | 0.06 | 0.40 | 0 | 0 | 0 | 0.18 | 0 | 0 | 0.18 | 0 | 0 | 0 | 0 | 0 | 0 | 0 | 0 |
| 3.25 | 0.77 | 0.20 | 0.31 | 0.11 | 0.07 | 0.48 | 0 | 0 | 0 | 1.24 | 0.06 | 0 | 0.34 | 0 | 0 | 0 | 0 | 0 | 0 | 0 | 0 |
| 3.35 | 0.67 | 0.34 | 0.42 | 0.32 | 0.11 | 0.39 | 0 | 0.03 | 0 | 3.47 | 0.05 | 0 | 0 | 0 | 0 | 0 | 0 | 0 | 0 | 0 | 0 |
| 3.45 | 0.65 | 0.53 | 0.62 | 0.52 | 0.18 | 0.50 | 0.08 | 0.56 | 0 | 3.94 | 0.17 | 0 | 1.33 | 0 | 0 | 0 | 0 | 0 | 0 | 0 | 0 |
| 3.55 | 0.71 | 0.80 | 0.94 | 0.89 | 0.38 | 0.54 | 0.39 | 1.90 | 0 | 2.33 | 0.30 | 0 | 1.80 | 0 | 0 | 0 | 0 | 0 | 0 | 0 | 0 |
| 3.65 | 0.90 | 0.94 | 1.04 | 1.11 | 0.50 | 0.72 | 1.58 | 3.77 | 0 | 1.17 | 1.27 | 0 | 5.27 | 0 | 0 | 0 | 0 | 0 | 0 | 0 | 0 |
| 3.75 | 0.99 | 1.15 | 1.22 | 1.43 | 0.71 | 0.87 | 3.53 | 6.81 | 0 | 0.75 | 2.87 | 0 | 11.87 | 0 | 0 | 0 | 0 | 0 | 0 | 0 | 0 |
| 3.85 | 0.87 | 1.29 | 1.27 | 1.63 | 0.94 | 1.03 | 3.76 | 5.58 | 0 | 1.95 | 5.76 | 0 | 21.59 | 0 | 0 | 0 | 0 | 0.12 | 0 | 0 | 0 |
| 3.95 | 0.77 | 1.40 | 1.42 | 1.60 | 1.11 | 1.22 | 1.92 | 3.24 | 0 | 4.46 | 6.35 | 0 | 15.57 | 0 | 0 | 0 | 0 | 0.11 | 0 | 0 | 0 |
| 4.05 | 0.73 | 1.47 | 1.71 | 1.56 | 1.47 | 1.46 | 0.57 | 1.27 | 0.05 | 6.45 | 5.35 | 0 | 9.37 | 0 | 0 | 0 | 0 | 0.32 | 0 | 0 | 0 |
| 4.15 | 0.74 | 1.51 | 1.82 | 1.70 | 1.45 | 1.53 | 0.14 | 0.60 | 0.10 | 5.54 | 3.86 | 0 | 2.55 | 0 | 0 | 0 | 0 | 0.20 | 0 | 0 | 0.20 |
| 4.25 | 0.76 | 1.61 | 1.81 | 1.63 | 1.54 | 1.62 | 0.05 | 0.15 | 0.21 | 2.47 | 2.58 | 0 | 0.39 | 0 | 0 | 0 | 0.10 | 0.88 | 0 | 0.10 | 0 |
| 4.35 | 0.78 | 1.64 | 1.88 | 1.56 | 1.46 | 1.70 | 0.04 | 0.09 | 0.48 | 0.92 | 2.86 | 0 | 0.18 | 0 | 0 | 0 | 0 | 0.65 | 0 | 0.09 | 0.18 |
| 4.45 | 0.79 | 1.54 | 1.63 | 1.53 | 1.60 | 1.76 | 0.04 | 0.09 | 0.90 | 0.33 | 1.64 | 0 | 0.09 | 0 | 0 | 0 | 0 | 0.89 | 0 | 0.09 | 0.18 |
| 4.55 | 0.82 | 1.41 | 1.59 | 1.39 | 1.61 | 1.62 | 0.15 | 0.18 | 1.37 | 0.11 | 1.57 | 0.17 | 0.09 | 0 | 0 | 0 | 0 | 1.52 | 0 | 0.09 | 0.34 |
| 4.65 | 0.87 | 1.23 | 1.40 | 1.24 | 1.62 | 1.52 | 0.30 | 0.27 | 2.20 | 0.04 | 1.18 | 0 | 0 | 0 | 0 | 0 | 0.16 | 1.71 | 0 | 0.16 | 0.48 |
| 4.75 | 0.95 | 1.03 | 1.03 | 0.99 | 1.68 | 1.50 | 0.73 | 0.39 | 2.52 | 0 | 0.61 | 0.31 | 0 | 0 | 0 | 0.31 | 0.08 | 2.97 | 0 | 0.31 | 1.41 |
| 4.85 | 1.04 | 0.88 | 0.75 | 0.91 | 1.58 | 1.21 | 1.02 | 0.39 | 2.75 | 0.01 | 0.51 | 0.75 | 0 | 0 | 0 | 0.30 | 0.37 | 3.37 | 0.45 | 0.30 | 0.75 |
| 4.95 | 1.15 | 0.77 | 0.59 | 0.82 | 1.28 | 1.14 | 1.48 | 0.78 | 3.22 | 0.01 | 0.43 | 2.15 | 0 | 0 | 0 | 1.14 | 0.43 | 2.65 | 1.72 | 0.86 | 3.02 |
| 5.05 | 1.25 | 0.72 | 0.49 | 0.72 | 0.90 | 0.90 | 1.89 | 0.87 | 3.16 | 0.10 | 0.64 | 4.40 | 0 | 0 | 0.07 | 4.55 | 0.83 | 2.41 | 4.40 | 0.83 | 2.75 |
| 5.15 | 1.31 | 0.68 | 0.50 | 0.73 | 0.58 | 0.74 | 2.38 | 1.06 | 2.98 | 0.19 | 0.84 | 5.95 | 0 | 0.07 | 0 | 5.55 | 1.52 | 1.46 | 6.76 | 1.86 | 6.87 |
| 5.25 | 1.30 | 0.68 | 0.57 | 0.79 | 0.46 | 0.73 | 2.51 | 1.16 | 2.75 | 0.49 | 1.07 | 7.41 | 0 | 0 | 0.19 | 8.30 | 2.75 | 1.41 | 8.31 | 1.72 | 4.71 |
| 5.35 | 1.30 | 0.75 | 0.83 | 0.76 | 0.37 | 0.59 | 2.29 | 1.22 | 2.41 | 0.46 | 1.53 | 6.28 | 0 | 0 | 0.61 | 8.72 | 2.77 | 0.74 | 6.38 | 4.11 | 5.64 |
| 5.45 | 1.21 | 0.81 | 0.91 | 0.81 | 0.40 | 0.59 | 2.01 | 1.18 | 2.11 | 0.55 | 1.24 | 4.98 | 0 | 0 | 1.07 | 5.57 | 2.60 | 0.48 | 5.81 | 3.74 | 3.67 |
| 5.55 | 1.15 | 0.87 | 0.97 | 0.81 | 0.41 | 0.72 | 1.57 | 1.14 | 1.57 | 0.54 | 1.14 | 2.40 | 0 | 0.12 | 1.25 | 2.17 | 2.79 | 0.17 | 2.85 | 2.97 | 3.31 |
| 5.65 | 1.07 | 0.85 | 1.13 | 0.87 | 0.54 | 0.84 | 1.21 | 0.80 | 1.19 | 0.43 | 0.79 | 1.21 | 0 | 0.05 | 1.87 | 0.66 | 1.83 | 0.22 | 0.88 | 2.59 | 1.77 |
| 5.75 | 1.01 | 0.85 | 1.00 | 0.94 | 0.79 | 0.88 | 1.02 | 0.70 | 0.90 | 0.12 | 0.50 | 0.32 | 0 | 0.11 | 3.09 | 0.43 | 0.69 | 0.05 | 0.32 | 2.50 | 1.28 |

At 875 K:

| r (Å) | F–F | F–Ti | F–Co | F–Sb | F–Yb | F–Au | Ti–Ti | Ti–Co | Ti–Sb | Ti–Yb | Ti–Au | Co–Co | Co–Sb | Co–Yb | Co–Au | Sb–Sb | Sb–Yb | Sb–Au | Yb–Yb | Yb–Au | Au–Au |
| --- | --- | --- | --- | --- | --- | --- | --- | --- | --- | --- | --- | --- | --- | --- | --- | --- | --- | --- | --- | --- | --- |
| 1.55 | 0 | 0.01 | 0 | 0 | 0 | 0 | 0 | 0 | 0 | 0 | 0 | 0 | 0 | 0 | 0 | 0 | 0 | 0 | 0 | 0 | 0 |
| 1.65 | 0 | 1.98 | 0 | 0 | 0 | 0 | 0 | 0 | 0 | 0 | 0 | 0 | 0 | 0 | 0 | 0 | 0 | 0 | 0 | 0 | 0 |
| 1.75 | 0 | 7.79 | 0.24 | 2.31 | 0 | 0 | 0 | 0 | 0 | 0 | 0 | 0 | 0 | 0 | 0 | 0 | 0 | 0 | 0 | 0 | 0 |
| 1.85 | 0 | 6.61 | 2.42 | 13.79 | 0 | 0.30 | 0 | 0 | 0 | 0 | 0 | 0 | 0 | 0 | 0 | 0 | 0 | 0 | 0 | 0 | 0 |
| 1.95 | 0 | 5.14 | 5.65 | 8.42 | 0.56 | 2.23 | 0 | 0 | 0 | 0 | 0 | 0 | 0 | 0 | 0 | 0 | 0 | 0 | 0 | 0 | 0 |
| 2.05 | 0 | 2.75 | 5.20 | 2.00 | 3.84 | 4.12 | 0 | 0 | 0 | 0 | 0 | 0 | 0 | 0 | 0 | 0 | 0 | 0 | 0 | 0 | 0 |
| 2.15 | 0.04 | 1.08 | 3.30 | 0.24 | 6.79 | 3.30 | 0 | 0 | 0 | 0 | 0 | 0 | 0 | 0 | 0 | 0 | 0 | 0 | 0 | 0 | 0 |
| 2.25 | 0.28 | 0.43 | 1.75 | 0 | 5.49 | 1.55 | 0 | 0 | 0 | 0 | 0 | 0 | 0 | 0 | 0 | 0 | 0 | 0 | 0 | 0 | 0 |
| 2.35 | 0.87 | 0.20 | 1.02 | 0 | 3.20 | 0.94 | 0 | 0 | 0 | 0 | 0 | 0 | 0 | 0 | 0 | 0 | 0 | 0 | 0 | 0 | 0 |
| 2.45 | 1.74 | 0.11 | 0.51 | 0 | 1.38 | 0.56 | 0 | 0 | 0 | 0 | 0 | 0 | 0 | 0 | 0 | 0 | 0 | 0 | 0 | 0 | 0 |
| 2.55 | 2.45 | 0.07 | 0.40 | 0 | 0.60 | 0.66 | 0 | 0 | 0 | 0 | 0 | 0 | 0 | 0 | 0 | 0 | 0 | 0 | 0 | 0 | 0 |
| 2.65 | 2.67 | 0.05 | 0.25 | 0 | 0.45 | 0.57 | 0 | 0 | 0 | 0 | 0 | 0 | 0 | 0 | 0 | 0 | 0 | 0 | 0 | 0 | 0 |
| 2.75 | 2.40 | 0.05 | 0.27 | 0 | 0.30 | 0.54 | 0 | 0 | 0 | 0 | 0 | 0 | 0 | 0 | 0 | 0 | 0 | 0 | 0 | 0 | 0 |
| 2.85 | 1.93 | 0.04 | 0.34 | 0.01 | 0.18 | 0.54 | 0 | 0 | 0 | 0 | 0 | 0 | 0 | 0 | 0 | 0 | 0 | 0 | 0 | 0 | 0 |
| 2.95 | 1.44 | 0.05 | 0.25 | 0.02 | 0.20 | 0.67 | 0 | 0 | 0 | 0 | 0 | 0 | 0 | 0 | 0 | 0 | 0 | 0 | 0 | 0 | 0 |
| 3.05 | 1.09 | 0.11 | 0.36 | 0.05 | 0.18 | 0.62 | 0.01 | 0 | 0 | 0 | 0.03 | 0 | 0.20 | 0 | 0 | 0 | 0 | 0 | 0 | 0 | 0.42 |
| 3.15 | 0.93 | 0.17 | 0.33 | 0.06 | 0.23 | 0.64 | 0.22 | 0.35 | 0 | 0.16 | 0.16 | 0 | 1.54 | 0 | 0 | 0 | 0 | 0 | 0 | 0 | 0 |
| 3.25 | 0.77 | 0.24 | 0.58 | 0.14 | 0.19 | 0.74 | 0.20 | 0.39 | 0 | 0.57 | 0.39 | 0 | 2.35 | 0 | 0 | 0 | 0 | 0 | 0 | 0.18 | 0 |
| 3.35 | 0.71 | 0.40 | 0.60 | 0.31 | 0.30 | 0.67 | 0.16 | 0.71 | 0 | 1.76 | 0.48 | 0 | 3.24 | 0 | 0 | 0 | 0 | 0 | 0 | 0.17 | 0 |
| 3.45 | 0.71 | 0.55 | 0.77 | 0.47 | 0.38 | 0.71 | 0.16 | 1.28 | 0 | 2.26 | 0.67 | 0 | 3.72 | 0 | 0 | 0 | 0 | 0.16 | 0 | 0.49 | 0.65 |
| 3.55 | 0.77 | 0.72 | 0.82 | 0.55 | 0.53 | 0.88 | 0.35 | 2.88 | 0.02 | 1.63 | 1.62 | 0 | 3.94 | 0 | 0.15 | 0 | 0 | 0.61 | 0 | 0.60 | 1.52 |
| 3.65 | 0.90 | 0.92 | 1.02 | 0.79 | 0.63 | 0.94 | 1.15 | 4.62 | 0.12 | 1.42 | 2.44 | 0 | 5.76 | 0 | 0.15 | 0 | 0 | 0.15 | 0 | 0.57 | 2.00 |
| 3.75 | 0.96 | 1.07 | 1.12 | 1.03 | 0.86 | 1.01 | 2.09 | 5.61 | 0.20 | 2.29 | 3.46 | 0.28 | 8.44 | 0 | 0 | 0 | 0.95 | 0.82 | 0 | 1.77 | 1.09 |
| 3.85 | 0.88 | 1.21 | 1.20 | 1.06 | 1.11 | 1.06 | 2.33 | 5.27 | 0.67 | 3.93 | 4.67 | 0 | 10.98 | 0 | 0 | 0 | 1.02 | 0.51 | 0 | 0.26 | 1.82 |
| 3.95 | 0.78 | 1.32 | 1.28 | 1.12 | 1.16 | 1.11 | 1.63 | 2.75 | 0.39 | 7.11 | 4.18 | 0 | 9.57 | 0 | 0 | 0 | 2.44 | 1.11 | 0 | 1.36 | 1.71 |
| 4.05 | 0.75 | 1.36 | 1.49 | 1.36 | 1.38 | 1.25 | 1.00 | 1.47 | 0.45 | 6.76 | 3.51 | 0.24 | 5.97 | 0 | 0.23 | 0 | 2.22 | 1.17 | 0 | 1.05 | 1.63 |
| 4.15 | 0.78 | 1.39 | 1.60 | 1.30 | 1.38 | 1.30 | 0.52 | 0.71 | 0.33 | 4.78 | 2.47 | 0 | 2.89 | 0 | 0.45 | 0 | 3.23 | 0.89 | 0 | 0.67 | 0.66 |
| 4.25 | 0.80 | 1.46 | 1.55 | 1.44 | 1.66 | 1.48 | 0.41 | 0.58 | 0.34 | 2.20 | 1.54 | 0.21 | 2.23 | 0 | 0.21 | 0.21 | 1.48 | 1.37 | 0 | 0.53 | 1.05 |
| 4.35 | 0.81 | 1.50 | 1.70 | 1.54 | 1.77 | 1.56 | 0.28 | 0.37 | 0.37 | 0.95 | 1.11 | 0.61 | 0.81 | 0 | 0.41 | 0.20 | 1.21 | 0.41 | 0.20 | 0.40 | 0.41 |
| 4.45 | 0.82 | 1.44 | 1.53 | 1.48 | 1.89 | 1.40 | 0.62 | 0.52 | 0.37 | 0.55 | 1.31 | 0.39 | 0.67 | 0 | 0.29 | 0 | 0.58 | 0.87 | 0.20 | 0.10 | 1.35 |
| 4.55 | 0.87 | 1.29 | 1.65 | 1.45 | 1.87 | 1.38 | 0.71 | 0.34 | 0.88 | 0.25 | 1.08 | 0.93 | 1.30 | 0.09 | 0.83 | 0.37 | 0.74 | 0.74 | 0.55 | 0.46 | 0.92 |
| 4.65 | 0.93 | 1.23 | 1.25 | 1.28 | 1.66 | 1.27 | 0.96 | 0.30 | 0.93 | 0.24 | 0.92 | 1.59 | 1.61 | 0.09 | 0.62 | 1.59 | 0.44 | 0.62 | 0.89 | 0.35 | 0.88 |
| 4.75 | 0.98 | 1.07 | 1.09 | 1.16 | 1.35 | 1.15 | 1.12 | 0.47 | 1.20 | 0.30 | 0.95 | 1.70 | 0.59 | 0.25 | 1.02 | 0.85 | 0.51 | 0.51 | 0.85 | 0.43 | 0.50 |
| 4.85 | 1.06 | 0.94 | 0.93 | 1.06 | 1.23 | 1.06 | 1.40 | 0.49 | 1.63 | 0.20 | 0.87 | 2.27 | 1.23 | 0.24 | 1.55 | 1.96 | 0.33 | 0.57 | 0.98 | 0.81 | 0.65 |
| 4.95 | 1.12 | 0.86 | 0.74 | 0.98 | 1.10 | 0.94 | 1.48 | 0.60 | 2.01 | 0.34 | 0.91 | 2.03 | 0.62 | 0.47 | 1.17 | 2.66 | 0.47 | 1.18 | 2.19 | 1.10 | 1.40 |
| 5.05 | 1.17 | 0.76 | 0.70 | 0.82 | 0.79 | 0.84 | 1.69 | 0.59 | 2.04 | 0.34 | 1.21 | 1.95 | 0.45 | 0.52 | 0.68 | 4.35 | 0.30 | 0.53 | 3.01 | 1.35 | 1.65 |
| 5.15 | 1.18 | 0.76 | 0.67 | 0.90 | 0.68 | 0.85 | 1.77 | 0.63 | 2.35 | 0.43 | 1.20 | 2.03 | 0.79 | 0.65 | 0.79 | 4.33 | 0.36 | 0.51 | 4.62 | 1.30 | 1.73 |
| 5.25 | 1.19 | 0.77 | 0.69 | 0.90 | 0.67 | 0.86 | 1.89 | 0.35 | 2.13 | 0.37 | 0.86 | 2.78 | 0.63 | 0.48 | 0.97 | 4.17 | 0.48 | 0.35 | 4.30 | 0.97 | 2.50 |
| 5.35 | 1.18 | 0.80 | 0.87 | 0.84 | 0.57 | 0.88 | 1.72 | 0.66 | 2.33 | 0.52 | 0.99 | 2.94 | 0.66 | 1.47 | 1.00 | 4.30 | 0.66 | 0.67 | 3.89 | 1.53 | 1.47 |
| 5.45 | 1.14 | 0.88 | 0.86 | 0.93 | 0.62 | 0.98 | 1.53 | 0.57 | 2.30 | 0.46 | 1.08 | 3.10 | 0.39 | 1.22 | 0.58 | 3.62 | 0.58 | 0.77 | 4.00 | 2.53 | 2.32 |
| 5.55 | 1.09 | 0.94 | 0.95 | 0.84 | 0.68 | 0.91 | 1.40 | 0.58 | 1.92 | 0.60 | 1.12 | 2.38 | 0.37 | 1.24 | 1.12 | 2.98 | 0.50 | 0.75 | 4.48 | 1.49 | 1.62 |
| 5.65 | 1.07 | 0.96 | 0.96 | 0.95 | 0.75 | 0.98 | 1.29 | 0.56 | 1.79 | 0.50 | 0.98 | 1.80 | 0.12 | 1.63 | 0.42 | 2.64 | 0.84 | 1.02 | 3.61 | 1.74 | 2.29 |
| 5.75 | 1.03 | 0.97 | 0.89 | 0.95 | 0.89 | 1.00 | 1.09 | 0.55 | 1.67 | 0.52 | 0.74 | 1.51 | 0.12 | 1.50 | 0.35 | 1.74 | 0.41 | 0.64 | 2.32 | 0.98 | 1.51 |
| 5.85 | 1.00 | 1.03 | 0.80 | 1.03 | 0.92 | 0.96 | 0.86 | 0.67 | 1.35 | 0.58 | 0.62 | 1.12 | 0.22 | 1.74 | 0.45 | 1.34 | 0.90 | 0.95 | 0.89 | 1.57 | 1.01 |
| 5.95 | 0.99 | 1.03 | 0.79 | 1.07 | 0.87 | 0.89 | 0.85 | 0.65 | 1.16 | 0.58 | 0.81 | 0.75 | 0.11 | 0.86 | 0.32 | 0.76 | 0.59 | 0.60 | 1.19 | 1.68 | 1.30 |

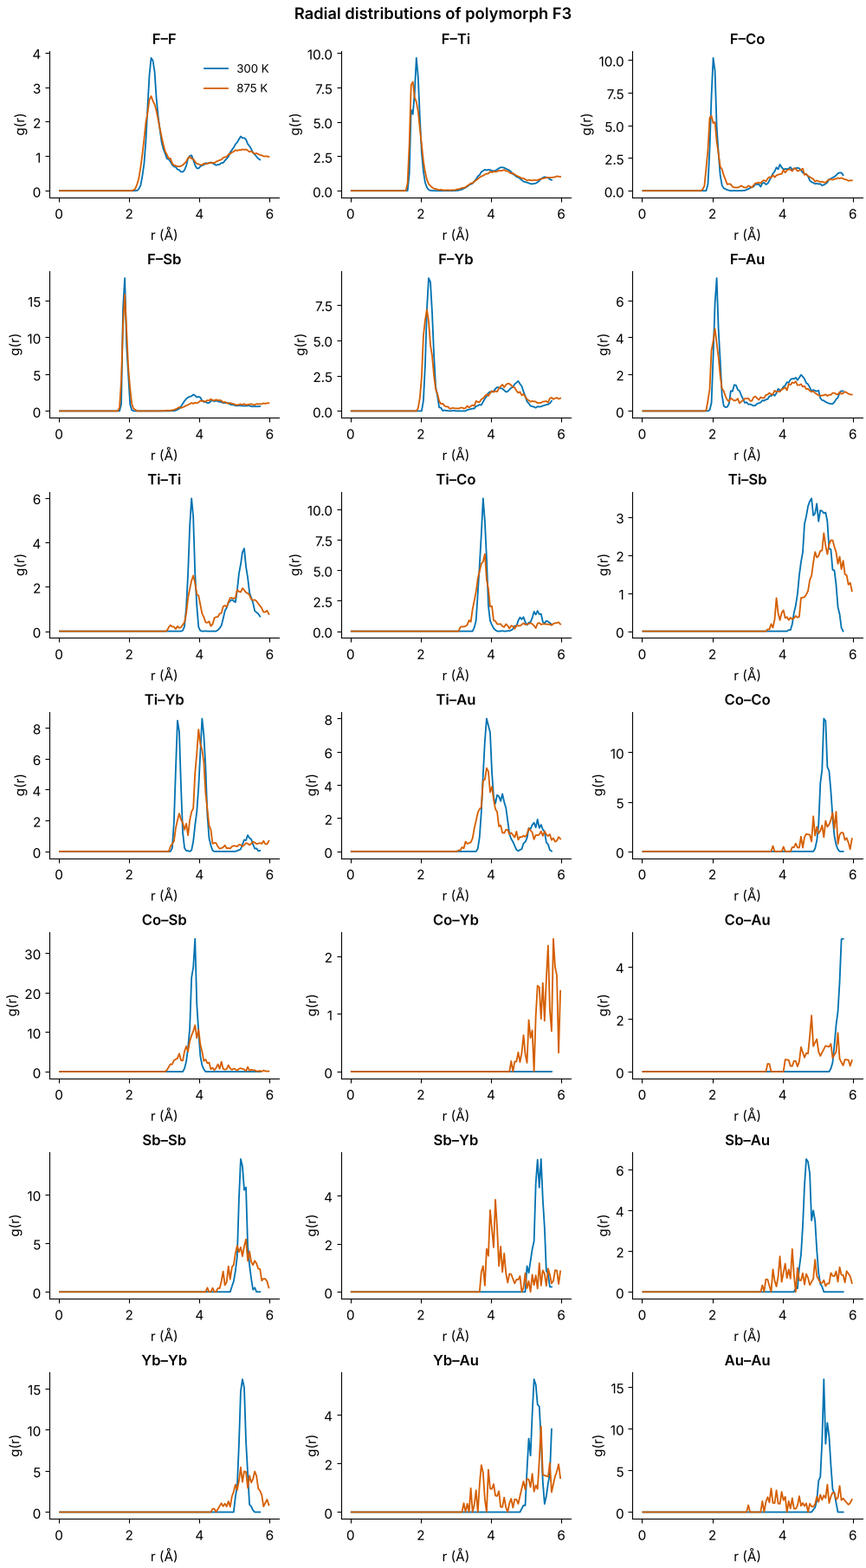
The radial distribution of each pair of elements in polymorph F3, at 300 and 875 K.

The number of neighbours is the integral of 4πr²ρ g(r) out to the minimum after the first peak, on the finer steps. A peak under 0.8 doesn't count, and a pair is left out unless g(r), smoothed, then falls to under 1 and under 0.6 of the peak within the range gathered.

| T (K) | Pair | Peak (Å) | Height | Minimum (Å) | Of the second round the first | Of the first round the second |
| --- | --- | --- | --- | --- | --- | --- |
| 300 | F–F | 2.62 | 3.8 | 3.50 | 10.22 | 10.22 |
| 450 | F–F | 2.62 | 3.4 | 3.50 | 10.12 | 10.12 |
| 600 | F–F | 2.68 | 3.1 | 3.50 | 9.87 | 9.87 |
| 725 | F–F | 2.68 | 2.9 | 3.45 | 9.43 | 9.43 |
| 875 | F–F | 2.62 | 2.7 | 3.45 | 8.61 | 8.61 |
| 300 | F–Ti | 1.88 | 9.6 | 2.60 | 1.00 | 6.00 |
| 450 | F–Ti | 1.88 | 8.6 | 2.70 | 1.00 | 6.00 |
| 600 | F–Ti | 1.88 | 7.6 | 2.75 | 1.00 | 6.00 |
| 725 | F–Ti | 1.88 | 7.6 | 2.75 | 1.00 | 6.00 |
| 875 | F–Ti | 1.78 | 7.9 | 2.85 | 0.97 | 5.84 |
| 300 | F–Co | 2.02 | 10.2 | 2.75 | 0.17 | 6.00 |
| 450 | F–Co | 2.02 | 8.3 | 2.65 | 0.17 | 5.99 |
| 600 | F–Co | 1.98 | 7.2 | 2.70 | 0.17 | 6.00 |
| 725 | F–Co | 2.02 | 7.1 | 2.85 | 0.17 | 5.98 |
| 875 | F–Co | 1.98 | 5.7 | 2.70 | 0.16 | 5.61 |
| 300 | F–Sb | 1.88 | 18.0 | 2.25 | 0.17 | 6.00 |
| 450 | F–Sb | 1.88 | 15.7 | 2.40 | 0.17 | 6.00 |
| 600 | F–Sb | 1.88 | 15.4 | 2.35 | 0.17 | 6.00 |
| 725 | F–Sb | 1.88 | 14.2 | 2.40 | 0.17 | 6.00 |
| 875 | F–Sb | 1.88 | 15.8 | 2.35 | 0.17 | 6.00 |
| 300 | F–Yb | 2.23 | 9.4 | 3.15 | 0.22 | 8.00 |
| 450 | F–Yb | 2.23 | 8.1 | 2.90 | 0.22 | 7.86 |
| 600 | F–Yb | 2.23 | 7.2 | 3.00 | 0.21 | 7.57 |
| 725 | F–Yb | 2.23 | 7.3 | 3.20 | 0.21 | 7.71 |
| 875 | F–Yb | 2.18 | 7.2 | 3.05 | 0.20 | 7.31 |
| 300 | F–Au | 2.12 | 7.2 | 2.40 | 0.11 | 4.01 |
| 450 | F–Au | 2.12 | 5.7 | 2.45 | 0.11 | 4.08 |
| 600 | F–Au | 2.08 | 4.6 | 3.25 | 0.20 | 7.32 |
| 725 | F–Au | 2.12 | 4.1 | 3.15 | 0.19 | 6.66 |
| 875 | F–Au | 2.08 | 4.5 | 2.80 | 0.12 | 4.44 |
| 300 | Ti–Ti | 3.78 | 6.0 | 4.35 | 2.00 | 2.00 |
| 450 | Ti–Ti | 3.78 | 5.0 | 4.30 | 2.00 | 2.00 |
| 600 | Ti–Ti | 3.78 | 4.8 | 4.30 | 2.00 | 2.00 |
| 725 | Ti–Ti | 3.83 | 4.0 | 4.40 | 2.00 | 2.00 |
| 875 | Ti–Ti | 3.83 | 2.5 | 4.35 | 1.59 | 1.59 |
| 300 | Ti–Co | 3.78 | 10.9 | 4.30 | 0.67 | 4.00 |
| 450 | Ti–Co | 3.78 | 8.4 | 4.35 | 0.67 | 4.00 |
| 600 | Ti–Co | 3.78 | 7.1 | 4.35 | 0.66 | 3.99 |
| 725 | Ti–Co | 3.78 | 7.0 | 4.45 | 0.66 | 3.95 |
| 875 | Ti–Co | 3.83 | 6.3 | 4.65 | 0.70 | 4.21 |
| 300 | Ti–Yb | 3.38 | 8.5 | 3.70 | 0.33 | 2.00 |
| 450 | Ti–Yb | 3.38 | 7.0 | 3.70 | 0.32 | 1.90 |
| 600 | Ti–Yb | 3.43 | 4.3 | 3.70 | 0.27 | 1.62 |
| 725 | Ti–Yb | 3.48 | 4.0 | 3.75 | 0.29 | 1.72 |
| 300 | Ti–Au | 3.88 | 8.0 | 4.80 | 1.17 | 7.01 |
| 450 | Ti–Au | 3.88 | 7.4 | 4.80 | 1.16 | 6.99 |
| 600 | Ti–Au | 3.93 | 5.1 | 5.05 | 1.14 | 6.85 |
| 725 | Ti–Au | 3.88 | 6.7 | 4.95 | 1.18 | 7.10 |
| 875 | Ti–Au | 3.88 | 5.0 | 5.85 | 1.36 | 8.18 |
| 300 | Co–Sb | 3.88 | 33.6 | 4.30 | 2.00 | 2.00 |
| 450 | Co–Sb | 3.83 | 27.2 | 4.45 | 2.00 | 2.00 |
| 600 | Co–Sb | 3.93 | 22.3 | 4.55 | 2.00 | 2.00 |
| 725 | Co–Sb | 3.83 | 21.6 | 4.70 | 2.00 | 2.00 |
| 875 | Co–Au | 4.83 | 2.1 | 5.75 | 0.55 | 0.55 |
| 875 | Sb–Yb | 4.12 | 3.8 | 5.15 | 0.49 | 0.49 |
| 300 | Sb–Au | 4.67 | 6.5 | 5.30 | 1.00 | 1.00 |
| 450 | Sb–Au | 4.73 | 5.5 | 5.40 | 1.00 | 1.00 |
| 600 | Sb–Au | 4.58 | 6.3 | 5.45 | 1.00 | 1.00 |
| 875 | Sb–Au | 4.28 | 2.1 | 4.80 | 0.30 | 0.30 |
| 300 | Yb–Au | 5.23 | 5.5 | 5.60 | 0.99 | 0.99 |
| 875 | Yb–Au | 3.73 | 1.9 | 4.50 | 0.21 | 0.21 |
| 875 | Au–Au | 3.68 | 2.8 | 4.35 | 0.33 | 0.33 |

### Vibrational spectra

Each element's spectrum is the power of the Fourier transform of its velocities, in overlapping windows of 4 ps, with the frequencies corrected for the time step. For comparison the 828 harmonic modes of the same box were found at 0 K by finite displacements, up to 24.6 THz, and none is imaginary beyond 0.3i THz. The difference between the two is from expansion and anharmonic motion.

The spectrum of F in 1/THz, smoothed by a Gaussian of σ = 0.30 THz, up to 28.2 THz and without the empty rows:

| THz | Harmonic | 300 K | 450 K | 600 K | 725 K | 875 K |
| --- | --- | --- | --- | --- | --- | --- |
| 0.25 | 0.002 | 0.001 | 0.002 | 0.003 | 0.004 | 0.019 |
| 0.75 | 0.006 | 0.008 | 0.010 | 0.014 | 0.018 | 0.042 |
| 1.25 | 0.028 | 0.031 | 0.030 | 0.035 | 0.041 | 0.059 |
| 1.75 | 0.051 | 0.052 | 0.054 | 0.054 | 0.060 | 0.068 |
| 2.25 | 0.063 | 0.065 | 0.068 | 0.065 | 0.071 | 0.073 |
| 2.75 | 0.071 | 0.073 | 0.071 | 0.071 | 0.073 | 0.075 |
| 3.25 | 0.075 | 0.074 | 0.072 | 0.075 | 0.072 | 0.074 |
| 3.75 | 0.080 | 0.081 | 0.076 | 0.076 | 0.077 | 0.072 |
| 4.25 | 0.084 | 0.083 | 0.079 | 0.077 | 0.077 | 0.070 |
| 4.75 | 0.079 | 0.078 | 0.083 | 0.077 | 0.077 | 0.069 |
| 5.25 | 0.080 | 0.080 | 0.083 | 0.077 | 0.081 | 0.070 |
| 5.75 | 0.082 | 0.080 | 0.081 | 0.078 | 0.080 | 0.069 |
| 6.25 | 0.083 | 0.078 | 0.078 | 0.074 | 0.074 | 0.070 |
| 6.75 | 0.070 | 0.070 | 0.068 | 0.069 | 0.069 | 0.067 |
| 7.25 | 0.071 | 0.066 | 0.065 | 0.068 | 0.069 | 0.068 |
| 7.75 | 0.067 | 0.070 | 0.067 | 0.073 | 0.074 | 0.073 |
| 8.25 | 0.075 | 0.082 | 0.080 | 0.086 | 0.084 | 0.081 |
| 8.75 | 0.096 | 0.096 | 0.095 | 0.091 | 0.090 | 0.081 |
| 9.25 | 0.091 | 0.090 | 0.088 | 0.082 | 0.081 | 0.074 |
| 9.75 | 0.066 | 0.066 | 0.064 | 0.067 | 0.064 | 0.063 |
| 10.25 | 0.047 | 0.049 | 0.048 | 0.053 | 0.050 | 0.048 |
| 10.75 | 0.041 | 0.038 | 0.039 | 0.040 | 0.038 | 0.036 |
| 11.25 | 0.028 | 0.028 | 0.029 | 0.029 | 0.028 | 0.029 |
| 11.75 | 0.023 | 0.020 | 0.021 | 0.024 | 0.024 | 0.024 |
| 12.25 | 0.009 | 0.016 | 0.018 | 0.024 | 0.023 | 0.023 |
| 12.75 | 0.007 | 0.019 | 0.021 | 0.024 | 0.023 | 0.022 |
| 13.25 | 0.022 | 0.023 | 0.024 | 0.023 | 0.023 | 0.021 |
| 13.75 | 0.023 | 0.025 | 0.025 | 0.023 | 0.022 | 0.021 |
| 14.25 | 0.030 | 0.030 | 0.026 | 0.023 | 0.023 | 0.020 |
| 14.75 | 0.034 | 0.029 | 0.025 | 0.023 | 0.023 | 0.021 |
| 15.25 | 0.025 | 0.026 | 0.025 | 0.023 | 0.022 | 0.021 |
| 15.75 | 0.026 | 0.027 | 0.024 | 0.022 | 0.021 | 0.021 |
| 16.25 | 0.027 | 0.023 | 0.021 | 0.021 | 0.020 | 0.021 |
| 16.75 | 0.018 | 0.021 | 0.021 | 0.021 | 0.020 | 0.020 |
| 17.25 | 0.019 | 0.023 | 0.023 | 0.021 | 0.022 | 0.019 |
| 17.75 | 0.022 | 0.022 | 0.022 | 0.021 | 0.021 | 0.019 |
| 18.25 | 0.021 | 0.022 | 0.021 | 0.021 | 0.020 | 0.019 |
| 18.75 | 0.027 | 0.022 | 0.021 | 0.022 | 0.020 | 0.019 |
| 19.25 | 0.020 | 0.022 | 0.021 | 0.023 | 0.021 | 0.019 |
| 19.75 | 0.025 | 0.026 | 0.023 | 0.024 | 0.020 | 0.020 |
| 20.25 | 0.026 | 0.021 | 0.024 | 0.025 | 0.021 | 0.021 |
| 20.75 | 0.022 | 0.020 | 0.027 | 0.028 | 0.025 | 0.024 |
| 21.25 | 0.021 | 0.022 | 0.025 | 0.024 | 0.023 | 0.022 |
| 21.75 | 0.021 | 0.020 | 0.021 | 0.019 | 0.018 | 0.019 |
| 22.25 | 0.017 | 0.015 | 0.016 | 0.015 | 0.015 | 0.020 |
| 22.75 | 0.013 | 0.014 | 0.016 | 0.018 | 0.019 | 0.022 |
| 23.25 | 0.020 | 0.017 | 0.020 | 0.018 | 0.020 | 0.021 |
| 23.75 | 0.022 | 0.017 | 0.018 | 0.015 | 0.016 | 0.017 |
| 24.25 | 0.014 | 0.011 | 0.009 | 0.009 | 0.009 | 0.011 |
| 24.75 | 0.005 | 0.004 | 0.003 | 0.004 | 0.004 | 0.006 |
| 25.25 | 0.000 | 0.001 | 0.001 | 0.002 | 0.002 | 0.003 |
| 25.75 | 0.000 | 0.001 | 0.001 | 0.001 | 0.001 | 0.002 |
| 26.25 | 0.000 | 0.000 | 0.001 | 0.001 | 0.001 | 0.001 |
| 26.75 | 0.000 | 0.000 | 0.000 | 0.001 | 0.001 | 0.001 |
| 27.25 | 0.000 | 0.000 | 0.000 | 0.001 | 0.001 | 0.001 |
| 27.75 | 0.000 | 0.000 | 0.000 | 0.000 | 0.001 | 0.001 |

The spectrum of Ti in 1/THz, smoothed by a Gaussian of σ = 0.30 THz, up to 28.2 THz and without the empty rows:

| THz | Harmonic | 300 K | 450 K | 600 K | 725 K | 875 K |
| --- | --- | --- | --- | --- | --- | --- |
| 0.25 | 0.006 | 0.001 | 0.002 | 0.003 | 0.005 | 0.026 |
| 0.75 | 0.010 | 0.011 | 0.013 | 0.020 | 0.021 | 0.058 |
| 1.25 | 0.039 | 0.040 | 0.040 | 0.046 | 0.049 | 0.074 |
| 1.75 | 0.062 | 0.062 | 0.067 | 0.063 | 0.066 | 0.072 |
| 2.25 | 0.067 | 0.068 | 0.073 | 0.068 | 0.072 | 0.066 |
| 2.75 | 0.067 | 0.066 | 0.065 | 0.063 | 0.066 | 0.062 |
| 3.25 | 0.056 | 0.055 | 0.054 | 0.059 | 0.055 | 0.060 |
| 3.75 | 0.050 | 0.054 | 0.051 | 0.055 | 0.054 | 0.057 |
| 4.25 | 0.050 | 0.052 | 0.051 | 0.056 | 0.053 | 0.052 |
| 4.75 | 0.052 | 0.052 | 0.055 | 0.056 | 0.050 | 0.049 |
| 5.25 | 0.054 | 0.053 | 0.053 | 0.049 | 0.048 | 0.045 |
| 5.75 | 0.047 | 0.044 | 0.044 | 0.044 | 0.046 | 0.042 |
| 6.25 | 0.043 | 0.042 | 0.042 | 0.042 | 0.044 | 0.045 |
| 6.75 | 0.040 | 0.043 | 0.042 | 0.046 | 0.047 | 0.046 |
| 7.25 | 0.050 | 0.047 | 0.048 | 0.052 | 0.052 | 0.051 |
| 7.75 | 0.056 | 0.059 | 0.054 | 0.061 | 0.061 | 0.059 |
| 8.25 | 0.060 | 0.067 | 0.065 | 0.073 | 0.070 | 0.068 |
| 8.75 | 0.069 | 0.071 | 0.073 | 0.073 | 0.074 | 0.071 |
| 9.25 | 0.076 | 0.073 | 0.075 | 0.069 | 0.075 | 0.066 |
| 9.75 | 0.068 | 0.067 | 0.067 | 0.066 | 0.069 | 0.059 |
| 10.25 | 0.052 | 0.057 | 0.060 | 0.058 | 0.060 | 0.050 |
| 10.75 | 0.058 | 0.053 | 0.054 | 0.047 | 0.048 | 0.041 |
| 11.25 | 0.053 | 0.047 | 0.043 | 0.036 | 0.038 | 0.032 |
| 11.75 | 0.045 | 0.032 | 0.030 | 0.028 | 0.029 | 0.024 |
| 12.25 | 0.016 | 0.018 | 0.020 | 0.024 | 0.023 | 0.020 |
| 12.75 | 0.004 | 0.016 | 0.018 | 0.023 | 0.022 | 0.019 |
| 13.25 | 0.011 | 0.017 | 0.020 | 0.023 | 0.024 | 0.018 |
| 13.75 | 0.013 | 0.024 | 0.026 | 0.026 | 0.026 | 0.018 |
| 14.25 | 0.027 | 0.039 | 0.035 | 0.031 | 0.030 | 0.019 |
| 14.75 | 0.048 | 0.046 | 0.040 | 0.035 | 0.032 | 0.022 |
| 15.25 | 0.048 | 0.047 | 0.042 | 0.035 | 0.033 | 0.024 |
| 15.75 | 0.047 | 0.047 | 0.040 | 0.033 | 0.031 | 0.025 |
| 16.25 | 0.048 | 0.040 | 0.035 | 0.032 | 0.029 | 0.024 |
| 16.75 | 0.031 | 0.034 | 0.032 | 0.030 | 0.029 | 0.023 |
| 17.25 | 0.031 | 0.035 | 0.033 | 0.029 | 0.030 | 0.022 |
| 17.75 | 0.031 | 0.033 | 0.032 | 0.028 | 0.029 | 0.021 |
| 18.25 | 0.030 | 0.032 | 0.030 | 0.029 | 0.027 | 0.021 |
| 18.75 | 0.035 | 0.029 | 0.028 | 0.028 | 0.027 | 0.021 |
| 19.25 | 0.025 | 0.026 | 0.027 | 0.027 | 0.025 | 0.019 |
| 19.75 | 0.027 | 0.025 | 0.023 | 0.024 | 0.020 | 0.020 |
| 20.25 | 0.019 | 0.016 | 0.017 | 0.021 | 0.020 | 0.020 |
| 20.75 | 0.008 | 0.013 | 0.018 | 0.022 | 0.023 | 0.023 |
| 21.25 | 0.015 | 0.025 | 0.028 | 0.026 | 0.025 | 0.028 |
| 21.75 | 0.033 | 0.030 | 0.028 | 0.029 | 0.027 | 0.035 |
| 22.25 | 0.028 | 0.028 | 0.029 | 0.032 | 0.033 | 0.043 |
| 22.75 | 0.030 | 0.033 | 0.036 | 0.042 | 0.044 | 0.053 |
| 23.25 | 0.049 | 0.040 | 0.047 | 0.045 | 0.047 | 0.054 |
| 23.75 | 0.054 | 0.041 | 0.046 | 0.038 | 0.040 | 0.046 |
| 24.25 | 0.040 | 0.028 | 0.025 | 0.024 | 0.022 | 0.032 |
| 24.75 | 0.016 | 0.010 | 0.009 | 0.011 | 0.009 | 0.017 |
| 25.25 | 0.001 | 0.002 | 0.003 | 0.004 | 0.005 | 0.008 |
| 25.75 | 0.000 | 0.001 | 0.002 | 0.003 | 0.003 | 0.004 |
| 26.25 | 0.000 | 0.001 | 0.001 | 0.002 | 0.002 | 0.003 |
| 26.75 | 0.000 | 0.001 | 0.001 | 0.001 | 0.002 | 0.002 |
| 27.25 | 0.000 | 0.001 | 0.001 | 0.001 | 0.001 | 0.001 |
| 27.75 | 0.000 | 0.001 | 0.001 | 0.001 | 0.001 | 0.001 |
| 28.25 | 0.000 | 0.000 | 0.001 | 0.001 | 0.001 | 0.001 |

The spectrum of Co in 1/THz, smoothed by a Gaussian of σ = 0.30 THz, up to 28.2 THz and without the empty rows:

| THz | Harmonic | 300 K | 450 K | 600 K | 725 K | 875 K |
| --- | --- | --- | --- | --- | --- | --- |
| 0.25 | 0.007 | 0.001 | 0.002 | 0.003 | 0.008 | 0.044 |
| 0.75 | 0.013 | 0.013 | 0.018 | 0.021 | 0.028 | 0.082 |
| 1.25 | 0.045 | 0.041 | 0.046 | 0.048 | 0.060 | 0.095 |
| 1.75 | 0.068 | 0.062 | 0.066 | 0.068 | 0.079 | 0.100 |
| 2.25 | 0.076 | 0.069 | 0.080 | 0.079 | 0.082 | 0.099 |
| 2.75 | 0.074 | 0.075 | 0.079 | 0.076 | 0.086 | 0.109 |
| 3.25 | 0.066 | 0.079 | 0.086 | 0.080 | 0.108 | 0.122 |
| 3.75 | 0.079 | 0.119 | 0.125 | 0.108 | 0.138 | 0.124 |
| 4.25 | 0.116 | 0.142 | 0.142 | 0.156 | 0.160 | 0.138 |
| 4.75 | 0.145 | 0.164 | 0.173 | 0.181 | 0.170 | 0.150 |
| 5.25 | 0.161 | 0.168 | 0.181 | 0.171 | 0.164 | 0.133 |
| 5.75 | 0.141 | 0.148 | 0.168 | 0.151 | 0.144 | 0.109 |
| 6.25 | 0.132 | 0.158 | 0.152 | 0.126 | 0.114 | 0.089 |
| 6.75 | 0.132 | 0.136 | 0.108 | 0.102 | 0.095 | 0.068 |
| 7.25 | 0.116 | 0.098 | 0.074 | 0.079 | 0.072 | 0.055 |
| 7.75 | 0.081 | 0.068 | 0.059 | 0.066 | 0.055 | 0.046 |
| 8.25 | 0.063 | 0.053 | 0.051 | 0.060 | 0.049 | 0.041 |
| 8.75 | 0.050 | 0.053 | 0.050 | 0.058 | 0.055 | 0.038 |
| 9.25 | 0.071 | 0.063 | 0.064 | 0.064 | 0.061 | 0.040 |
| 9.75 | 0.101 | 0.072 | 0.069 | 0.071 | 0.054 | 0.044 |
| 10.25 | 0.107 | 0.076 | 0.060 | 0.063 | 0.048 | 0.045 |
| 10.75 | 0.084 | 0.049 | 0.042 | 0.042 | 0.039 | 0.040 |
| 11.25 | 0.027 | 0.025 | 0.025 | 0.028 | 0.028 | 0.032 |
| 11.75 | 0.008 | 0.012 | 0.014 | 0.019 | 0.019 | 0.025 |
| 12.25 | 0.002 | 0.008 | 0.009 | 0.013 | 0.012 | 0.019 |
| 12.75 | 0.000 | 0.005 | 0.006 | 0.009 | 0.009 | 0.014 |
| 13.25 | 0.001 | 0.004 | 0.005 | 0.007 | 0.007 | 0.012 |
| 13.75 | 0.001 | 0.003 | 0.004 | 0.005 | 0.006 | 0.010 |
| 14.25 | 0.001 | 0.002 | 0.003 | 0.004 | 0.005 | 0.008 |
| 14.75 | 0.001 | 0.002 | 0.003 | 0.004 | 0.004 | 0.007 |
| 15.25 | 0.001 | 0.003 | 0.003 | 0.004 | 0.004 | 0.006 |
| 15.75 | 0.003 | 0.004 | 0.004 | 0.003 | 0.004 | 0.005 |
| 16.25 | 0.003 | 0.003 | 0.003 | 0.003 | 0.003 | 0.005 |
| 16.75 | 0.002 | 0.003 | 0.003 | 0.003 | 0.003 | 0.004 |
| 17.25 | 0.002 | 0.003 | 0.003 | 0.003 | 0.004 | 0.004 |
| 17.75 | 0.002 | 0.002 | 0.002 | 0.002 | 0.003 | 0.004 |
| 18.25 | 0.001 | 0.002 | 0.002 | 0.002 | 0.002 | 0.003 |
| 18.75 | 0.002 | 0.002 | 0.002 | 0.002 | 0.002 | 0.003 |
| 19.25 | 0.001 | 0.001 | 0.001 | 0.002 | 0.002 | 0.002 |
| 19.75 | 0.001 | 0.001 | 0.001 | 0.002 | 0.002 | 0.002 |
| 20.25 | 0.001 | 0.001 | 0.001 | 0.002 | 0.002 | 0.002 |
| 20.75 | 0.001 | 0.001 | 0.002 | 0.002 | 0.002 | 0.002 |
| 21.25 | 0.001 | 0.001 | 0.002 | 0.001 | 0.002 | 0.002 |
| 21.75 | 0.001 | 0.001 | 0.001 | 0.001 | 0.001 | 0.001 |
| 22.25 | 0.000 | 0.001 | 0.001 | 0.001 | 0.001 | 0.001 |
| 22.75 | 0.000 | 0.001 | 0.001 | 0.001 | 0.001 | 0.001 |
| 23.25 | 0.000 | 0.000 | 0.001 | 0.001 | 0.001 | 0.001 |
| 23.75 | 0.000 | 0.000 | 0.001 | 0.001 | 0.001 | 0.001 |
| 24.25 | 0.000 | 0.000 | 0.000 | 0.000 | 0.000 | 0.001 |

The spectrum of Sb in 1/THz, smoothed by a Gaussian of σ = 0.30 THz, up to 28.2 THz and without the empty rows:

| THz | Harmonic | 300 K | 450 K | 600 K | 725 K | 875 K |
| --- | --- | --- | --- | --- | --- | --- |
| 0.25 | 0.014 | 0.004 | 0.005 | 0.007 | 0.016 | 0.078 |
| 0.75 | 0.028 | 0.040 | 0.045 | 0.057 | 0.077 | 0.180 |
| 1.25 | 0.148 | 0.174 | 0.165 | 0.175 | 0.193 | 0.211 |
| 1.75 | 0.271 | 0.269 | 0.236 | 0.236 | 0.240 | 0.178 |
| 2.25 | 0.217 | 0.205 | 0.187 | 0.193 | 0.177 | 0.124 |
| 2.75 | 0.149 | 0.135 | 0.142 | 0.118 | 0.112 | 0.083 |
| 3.25 | 0.088 | 0.071 | 0.075 | 0.061 | 0.062 | 0.060 |
| 3.75 | 0.037 | 0.042 | 0.038 | 0.036 | 0.038 | 0.041 |
| 4.25 | 0.031 | 0.033 | 0.028 | 0.027 | 0.031 | 0.028 |
| 4.75 | 0.026 | 0.025 | 0.026 | 0.024 | 0.030 | 0.023 |
| 5.25 | 0.024 | 0.024 | 0.026 | 0.021 | 0.027 | 0.019 |
| 5.75 | 0.022 | 0.021 | 0.022 | 0.021 | 0.023 | 0.018 |
| 6.25 | 0.018 | 0.018 | 0.020 | 0.017 | 0.021 | 0.019 |
| 6.75 | 0.019 | 0.018 | 0.020 | 0.019 | 0.023 | 0.023 |
| 7.25 | 0.030 | 0.031 | 0.030 | 0.035 | 0.033 | 0.033 |
| 7.75 | 0.058 | 0.069 | 0.062 | 0.074 | 0.066 | 0.060 |
| 8.25 | 0.110 | 0.118 | 0.110 | 0.123 | 0.109 | 0.109 |
| 8.75 | 0.108 | 0.129 | 0.120 | 0.138 | 0.129 | 0.117 |
| 9.25 | 0.082 | 0.104 | 0.102 | 0.109 | 0.102 | 0.084 |
| 9.75 | 0.060 | 0.060 | 0.061 | 0.058 | 0.049 | 0.052 |
| 10.25 | 0.041 | 0.033 | 0.028 | 0.024 | 0.023 | 0.025 |
| 10.75 | 0.019 | 0.014 | 0.013 | 0.011 | 0.014 | 0.013 |
| 11.25 | 0.004 | 0.006 | 0.007 | 0.007 | 0.008 | 0.009 |
| 11.75 | 0.001 | 0.003 | 0.004 | 0.004 | 0.005 | 0.006 |
| 12.25 | 0.000 | 0.002 | 0.003 | 0.003 | 0.003 | 0.004 |
| 12.75 | 0.000 | 0.001 | 0.002 | 0.002 | 0.003 | 0.003 |
| 13.25 | 0.000 | 0.001 | 0.002 | 0.002 | 0.002 | 0.003 |
| 13.75 | 0.000 | 0.001 | 0.002 | 0.002 | 0.002 | 0.003 |
| 14.25 | 0.000 | 0.001 | 0.002 | 0.002 | 0.002 | 0.003 |
| 14.75 | 0.001 | 0.002 | 0.002 | 0.003 | 0.003 | 0.003 |
| 15.25 | 0.001 | 0.003 | 0.003 | 0.004 | 0.003 | 0.005 |
| 15.75 | 0.004 | 0.004 | 0.004 | 0.004 | 0.004 | 0.006 |
| 16.25 | 0.004 | 0.004 | 0.004 | 0.004 | 0.004 | 0.007 |
| 16.75 | 0.004 | 0.005 | 0.005 | 0.005 | 0.005 | 0.009 |
| 17.25 | 0.006 | 0.006 | 0.006 | 0.005 | 0.005 | 0.009 |
| 17.75 | 0.006 | 0.004 | 0.004 | 0.004 | 0.004 | 0.011 |
| 18.25 | 0.002 | 0.003 | 0.003 | 0.004 | 0.004 | 0.014 |
| 18.75 | 0.001 | 0.002 | 0.003 | 0.006 | 0.005 | 0.016 |
| 19.25 | 0.002 | 0.006 | 0.008 | 0.014 | 0.012 | 0.020 |
| 19.75 | 0.014 | 0.020 | 0.024 | 0.031 | 0.024 | 0.027 |
| 20.25 | 0.036 | 0.033 | 0.052 | 0.051 | 0.045 | 0.048 |
| 20.75 | 0.069 | 0.057 | 0.073 | 0.076 | 0.073 | 0.071 |
| 21.25 | 0.069 | 0.066 | 0.074 | 0.073 | 0.082 | 0.059 |
| 21.75 | 0.064 | 0.067 | 0.077 | 0.056 | 0.054 | 0.031 |
| 22.25 | 0.063 | 0.035 | 0.039 | 0.021 | 0.018 | 0.012 |
| 22.75 | 0.017 | 0.012 | 0.013 | 0.010 | 0.009 | 0.007 |
| 23.25 | 0.008 | 0.007 | 0.007 | 0.006 | 0.006 | 0.005 |
| 23.75 | 0.005 | 0.004 | 0.005 | 0.005 | 0.005 | 0.003 |
| 24.25 | 0.003 | 0.003 | 0.003 | 0.003 | 0.003 | 0.002 |
| 24.75 | 0.001 | 0.001 | 0.001 | 0.001 | 0.001 | 0.001 |
| 25.25 | 0.000 | 0.001 | 0.001 | 0.001 | 0.001 | 0.001 |
| 25.75 | 0.000 | 0.000 | 0.000 | 0.001 | 0.001 | 0.001 |
| 26.25 | 0.000 | 0.000 | 0.000 | 0.000 | 0.001 | 0.000 |

The spectrum of Yb in 1/THz, smoothed by a Gaussian of σ = 0.30 THz, up to 28.2 THz and without the empty rows:

| THz | Harmonic | 300 K | 450 K | 600 K | 725 K | 875 K |
| --- | --- | --- | --- | --- | --- | --- |
| 0.25 | 0.019 | 0.003 | 0.005 | 0.010 | 0.015 | 0.068 |
| 0.75 | 0.035 | 0.037 | 0.044 | 0.065 | 0.076 | 0.152 |
| 1.25 | 0.151 | 0.154 | 0.148 | 0.175 | 0.185 | 0.205 |
| 1.75 | 0.213 | 0.226 | 0.255 | 0.243 | 0.243 | 0.187 |
| 2.25 | 0.217 | 0.235 | 0.267 | 0.256 | 0.236 | 0.167 |
| 2.75 | 0.203 | 0.227 | 0.216 | 0.231 | 0.223 | 0.154 |
| 3.25 | 0.193 | 0.214 | 0.191 | 0.178 | 0.187 | 0.163 |
| 3.75 | 0.171 | 0.202 | 0.192 | 0.146 | 0.163 | 0.176 |
| 4.25 | 0.182 | 0.182 | 0.171 | 0.142 | 0.143 | 0.151 |
| 4.75 | 0.170 | 0.124 | 0.122 | 0.126 | 0.102 | 0.117 |
| 5.25 | 0.098 | 0.078 | 0.077 | 0.087 | 0.077 | 0.091 |
| 5.75 | 0.058 | 0.057 | 0.057 | 0.062 | 0.059 | 0.066 |
| 6.25 | 0.040 | 0.040 | 0.041 | 0.041 | 0.043 | 0.044 |
| 6.75 | 0.029 | 0.026 | 0.027 | 0.028 | 0.031 | 0.029 |
| 7.25 | 0.027 | 0.021 | 0.023 | 0.023 | 0.025 | 0.023 |
| 7.75 | 0.028 | 0.024 | 0.021 | 0.024 | 0.023 | 0.019 |
| 8.25 | 0.022 | 0.023 | 0.019 | 0.024 | 0.022 | 0.018 |
| 8.75 | 0.021 | 0.024 | 0.020 | 0.022 | 0.021 | 0.019 |
| 9.25 | 0.026 | 0.022 | 0.020 | 0.020 | 0.021 | 0.021 |
| 9.75 | 0.025 | 0.018 | 0.017 | 0.019 | 0.019 | 0.021 |
| 10.25 | 0.014 | 0.013 | 0.012 | 0.015 | 0.015 | 0.016 |
| 10.75 | 0.008 | 0.008 | 0.008 | 0.010 | 0.011 | 0.012 |
| 11.25 | 0.005 | 0.005 | 0.006 | 0.007 | 0.007 | 0.009 |
| 11.75 | 0.002 | 0.004 | 0.004 | 0.005 | 0.006 | 0.007 |
| 12.25 | 0.001 | 0.003 | 0.004 | 0.005 | 0.005 | 0.007 |
| 12.75 | 0.001 | 0.003 | 0.003 | 0.004 | 0.005 | 0.006 |
| 13.25 | 0.003 | 0.002 | 0.003 | 0.003 | 0.004 | 0.005 |
| 13.75 | 0.001 | 0.002 | 0.003 | 0.003 | 0.003 | 0.004 |
| 14.25 | 0.001 | 0.002 | 0.003 | 0.003 | 0.003 | 0.003 |
| 14.75 | 0.002 | 0.002 | 0.002 | 0.003 | 0.003 | 0.003 |
| 15.25 | 0.002 | 0.002 | 0.002 | 0.002 | 0.003 | 0.003 |
| 15.75 | 0.002 | 0.002 | 0.002 | 0.002 | 0.002 | 0.002 |
| 16.25 | 0.002 | 0.002 | 0.002 | 0.002 | 0.002 | 0.002 |
| 16.75 | 0.001 | 0.002 | 0.002 | 0.002 | 0.002 | 0.002 |
| 17.25 | 0.001 | 0.002 | 0.002 | 0.001 | 0.002 | 0.001 |
| 17.75 | 0.001 | 0.001 | 0.002 | 0.001 | 0.001 | 0.001 |
| 18.25 | 0.001 | 0.001 | 0.001 | 0.001 | 0.001 | 0.001 |
| 18.75 | 0.001 | 0.001 | 0.001 | 0.001 | 0.001 | 0.001 |
| 19.25 | 0.001 | 0.001 | 0.001 | 0.001 | 0.001 | 0.001 |
| 19.75 | 0.000 | 0.001 | 0.001 | 0.001 | 0.001 | 0.001 |
| 20.25 | 0.000 | 0.000 | 0.000 | 0.001 | 0.001 | 0.001 |
| 20.75 | 0.000 | 0.000 | 0.000 | 0.000 | 0.001 | 0.001 |
| 21.25 | 0.000 | 0.000 | 0.000 | 0.000 | 0.001 | 0.000 |
| 22.25 | 0.000 | 0.000 | 0.000 | 0.000 | 0.000 | 0.001 |
| 22.75 | 0.000 | 0.000 | 0.000 | 0.000 | 0.000 | 0.001 |
| 23.25 | 0.000 | 0.000 | 0.000 | 0.000 | 0.000 | 0.001 |

The spectrum of Au in 1/THz, smoothed by a Gaussian of σ = 0.30 THz, up to 28.2 THz and without the empty rows:

| THz | Harmonic | 300 K | 450 K | 600 K | 725 K | 875 K |
| --- | --- | --- | --- | --- | --- | --- |
| 0.25 | 0.024 | 0.006 | 0.008 | 0.044 | 0.073 | 0.137 |
| 0.75 | 0.054 | 0.075 | 0.081 | 0.182 | 0.206 | 0.328 |
| 1.25 | 0.293 | 0.308 | 0.318 | 0.361 | 0.405 | 0.388 |
| 1.75 | 0.444 | 0.420 | 0.466 | 0.393 | 0.389 | 0.282 |
| 2.25 | 0.329 | 0.304 | 0.327 | 0.267 | 0.227 | 0.197 |
| 2.75 | 0.192 | 0.197 | 0.178 | 0.162 | 0.156 | 0.138 |
| 3.25 | 0.112 | 0.125 | 0.114 | 0.119 | 0.101 | 0.096 |
| 3.75 | 0.074 | 0.092 | 0.084 | 0.080 | 0.072 | 0.071 |
| 4.25 | 0.058 | 0.073 | 0.069 | 0.063 | 0.064 | 0.060 |
| 4.75 | 0.059 | 0.066 | 0.061 | 0.053 | 0.055 | 0.045 |
| 5.25 | 0.060 | 0.068 | 0.059 | 0.043 | 0.046 | 0.034 |
| 5.75 | 0.057 | 0.053 | 0.047 | 0.034 | 0.034 | 0.027 |
| 6.25 | 0.049 | 0.037 | 0.035 | 0.027 | 0.024 | 0.022 |
| 6.75 | 0.028 | 0.027 | 0.020 | 0.021 | 0.019 | 0.016 |
| 7.25 | 0.021 | 0.020 | 0.015 | 0.016 | 0.014 | 0.012 |
| 7.75 | 0.014 | 0.015 | 0.012 | 0.012 | 0.011 | 0.010 |
| 8.25 | 0.011 | 0.012 | 0.012 | 0.010 | 0.010 | 0.010 |
| 8.75 | 0.011 | 0.012 | 0.011 | 0.009 | 0.009 | 0.009 |
| 9.25 | 0.013 | 0.013 | 0.012 | 0.010 | 0.010 | 0.008 |
| 9.75 | 0.015 | 0.015 | 0.012 | 0.010 | 0.010 | 0.009 |
| 10.25 | 0.018 | 0.014 | 0.011 | 0.009 | 0.009 | 0.008 |
| 10.75 | 0.014 | 0.011 | 0.009 | 0.009 | 0.007 | 0.008 |
| 11.25 | 0.006 | 0.007 | 0.006 | 0.009 | 0.006 | 0.007 |
| 11.75 | 0.001 | 0.004 | 0.004 | 0.010 | 0.005 | 0.006 |
| 12.25 | 0.000 | 0.002 | 0.003 | 0.009 | 0.004 | 0.005 |
| 12.75 | 0.000 | 0.003 | 0.003 | 0.007 | 0.004 | 0.005 |
| 13.25 | 0.002 | 0.003 | 0.003 | 0.005 | 0.003 | 0.005 |
| 13.75 | 0.003 | 0.003 | 0.002 | 0.003 | 0.002 | 0.004 |
| 14.25 | 0.003 | 0.002 | 0.002 | 0.002 | 0.002 | 0.004 |
| 14.75 | 0.002 | 0.002 | 0.001 | 0.002 | 0.002 | 0.003 |
| 15.25 | 0.001 | 0.001 | 0.001 | 0.002 | 0.002 | 0.003 |
| 15.75 | 0.001 | 0.001 | 0.001 | 0.001 | 0.001 | 0.003 |
| 16.25 | 0.001 | 0.001 | 0.001 | 0.001 | 0.001 | 0.003 |
| 16.75 | 0.001 | 0.001 | 0.001 | 0.001 | 0.001 | 0.002 |
| 17.25 | 0.000 | 0.001 | 0.001 | 0.001 | 0.001 | 0.002 |
| 17.75 | 0.001 | 0.001 | 0.001 | 0.001 | 0.001 | 0.001 |
| 18.25 | 0.001 | 0.001 | 0.001 | 0.001 | 0.001 | 0.001 |
| 18.75 | 0.001 | 0.001 | 0.001 | 0.001 | 0.001 | 0.001 |
| 19.25 | 0.001 | 0.001 | 0.001 | 0.001 | 0.001 | 0.001 |
| 19.75 | 0.001 | 0.001 | 0.001 | 0.001 | 0.001 | 0.001 |
| 20.25 | 0.001 | 0.001 | 0.000 | 0.001 | 0.001 | 0.001 |
| 20.75 | 0.000 | 0.000 | 0.000 | 0.000 | 0.000 | 0.001 |

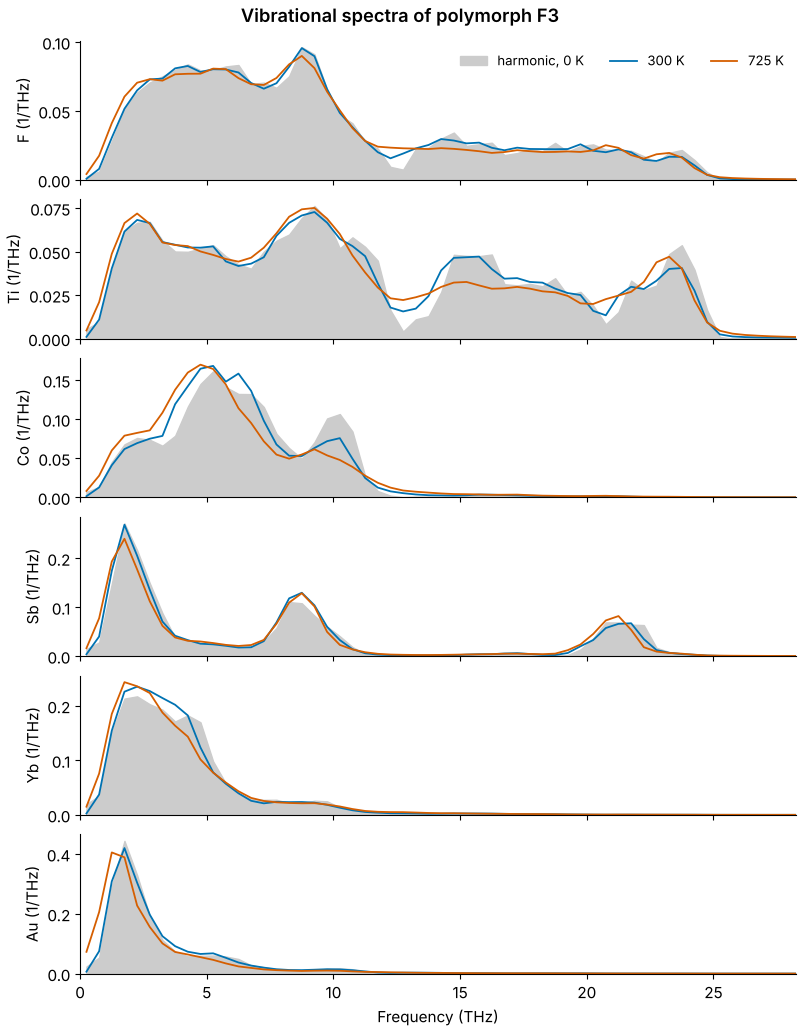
Each element's vibrational spectrum in polymorph F3, from its velocities at 300 and 725 K, over the harmonic spectrum of the same box at 0 K (grey). Each curve has an area of 1.

Each element's mean frequency is the first moment of its spectrum before smoothing, from 0.2 THz to a quarter above the highest harmonic mode. Broad tails count in it, so it can rise while the peaks fall. The table has it in THz, with the error from the scatter between parts of the run, and its change from the harmonic one.

| Element | Harmonic | 300 K | 450 K | 600 K | 725 K | 875 K |
| --- | --- | --- | --- | --- | --- | --- |
| F | 9.46 | 9.38 ± 0.05 (−0.8%) | 9.43 ± 0.12 (−0.3%) | 9.40 ± 0.07 (−0.6%) | 9.22 ± 0.08 (−2.5%) | 9.10 ± 0.04 (−3.8%) |
| Ti | 11.21 | 11.11 ± 0.13 (−0.9%) | 11.12 ± 0.17 (−0.8%) | 11.01 ± 0.09 (−1.8%) | 10.92 ± 0.06 (−2.6%) | 10.72 ± 0.04 (−4.4%) |
| Co | 6.32 | 6.15 ± 0.05 (−2.7%) | 6.00 ± 0.04 (−4.9%) | 6.14 ± 0.03 (−2.8%) | 5.88 ± 0.07 (−6.9%) | 5.55 ± 0.11 (−12.1%) |
| Sb | 7.68 | 7.51 ± 0.16 (−2.2%) | 8.10 ± 0.32 (+5.5%) | 7.91 ± 0.24 (+2.9%) | 7.66 ± 0.44 (−0.4%) | 7.30 ± 0.13 (−5.0%) |
| Yb | 3.87 | 3.86 ± 0.06 (−0.4%) | 3.79 ± 0.08 (−2.1%) | 3.82 ± 0.09 (−1.3%) | 3.81 ± 0.08 (−1.6%) | 3.77 ± 0.06 (−2.5%) |
| Au | 3.12 | 3.20 ± 0.07 (+2.6%) | 3.04 ± 0.04 (−2.4%) | 2.94 ± 0.07 (−5.7%) | 2.73 ± 0.06 (−12.4%) | 2.65 ± 0.08 (−14.9%) |

In the heating the potential warned, for 3% of the configurations, that its answers are less reliable.

In the runs beside the melt the potential warned, for 4% of the configurations, that its answers are less reliable.

## Valence photoemission of YbTi6CoSbAuF36, polymorph F3

An X-ray ejects a valence electron from close to a nucleus, where its orbital is much as in the free atom. So the spectrum is the density of filled states, with each element's s, p, d and f parts weighted by that atomic shell's cross-section: I(E) = Σ (σ/s) × D(E), with s the share that is explained below. The weights fall at different rates as the photons harden, so two photon energies tell the orbitals apart.

The states are from r²SCAN+U, at a cutoff of 500 eV, on the structure that r²SCAN+rVV10 relaxed, and are repeated in LAK, a meta-GGA of another design, for an error bar. Their energies are Kohn–Sham levels, which put localised bands at too small a binding energy. Spin–orbit splitting, satellites, lifetimes and the angle of emission are left out. Spectra are broadened to 0.6 eV at half height.

A cross-section is for a whole electron, while D(E) counts only the part of each state that lies inside the atoms' spheres. So each cross-section is divided by the share of the free atom's orbital that lies inside the same sphere. That is rough where the share is small, as for a cation's empty outer shells.

Nothing bound by more than 34 eV is shown.

Ordering of polymorph F3: F3-1, P1, 46 atoms, standing for orderings with 96% of the polymorph's weight at 300 K. Taken as metals: TiCoF6, Au. In r²SCAN's runs for the field gradients the mean size of Yb's moment, which a full 4f shell (Yb²⁺) lacks and one hole in it (Yb³⁺) gives, is 0.99 μB in F3-1 and 0.99 μB in YbTiF7.

Spins in F3-1 are collinear and opposed, the lowest order found in this cell, though all that were tried are within 1 meV a cell; in YbTiF7 are parallel (ferromagnetic), as relaxed, which need not be the lowest order; in CoSb2F12 are parallel (ferromagnetic), as relaxed, which need not be the lowest order; in CoAu2F8 are parallel (ferromagnetic), as relaxed, which need not be the lowest order; in TiCoF6 are parallel (ferromagnetic), as relaxed, which need not be the lowest order. The atoms of F3-1 stay where they were relaxed with parallel spins, and ± leaves out relaxing them again. U − J is 3.7 eV on Co (set by half of HSE06's gap) and 5 eV on Yb (set by HSE06's moment), in r²SCAN and LAK alike. The orbitals' filling isn't controlled, so a shell that can be filled in several ways need not be in the lowest, or in the same one in every run. There is no Hubbard U in TiCoF6, since metals and phases without spin get none, so a comparison between a phase with it and one without mixes two methods, which ± leaves out.

For reference, TiF4, YbTiF7, CoSb2F12, CoAu2F8, TiCoF6 and Au are relaxed in the same way and put through the same calculation, but for the U. They made up the lowest mixture of competing phases at 0 K in the learned potential of the structure search. DFT may favour another mixture, so a sample that split could hold other phases, with other spectra.

The cross-sections are calculated for free atoms in their ground configurations, in the Hartree–Fock–Slater model, without relativity. For each electron of a shell l they are σ = (4π²αω/3)[l R(l − 1)² + (l + 1) R(l + 1)²]/(2l + 1), with R the radial dipole integral to the continuum. Each orbital is given the cross-section of the element's outermost shell of that kind. Where the filled s or p shell beneath is in the valence too, states within 6 eV of that deep band's peak are given the deep shell's cross-section instead. A d or f part with no such shell in the valence is mostly the neighbours' tails, and gets no weight.

| Shell | Level in the free atom (eV) | Barns per electron at 1.5 keV | Barns per electron at 6 keV | Radius set for the sphere (Å) | Share inside it |
| --- | --- | --- | --- | --- | --- |
| F 2s | -35.9 | 1400 | 29.8 | 0.85 | 0.908 |
| F 2p | -17.0 | 126 | 0.679 | 0.85 | 0.846 |
| Ti 4s | -6.2 | 237 | 10.4 | 1.45 | 0.315 |
| Ti 4p | -3.4 | 58.3 | 0.831 | 1.45 | 0.104 |
| Ti 3d | -8.6 | 90.9 | 0.285 | 1.45 | 0.938 |
| Co 3d | -14.2 | 506 | 2.09 | 1.26 | 0.975 |
| Sb 5s | -14.9 | 737 | 50.7 | 1.39 | 0.737 |
| Sb 5p | -7.3 | 516 | 23.3 | 1.39 | 0.503 |
| Sb 4d | -43.0 | 4230 | 58.2 | 1.39 | 0.998 |
| Yb 6p | -2.9 | 70.9 | 4.5 | 1.45 | 0.0371 |
| Yb 5p | -30.8 | 2000 | 127 | 1.45 | 0.977 |
| Yb 5d | -3.9 | 696 | 19.3 | 1.45 | 0.612 |
| Yb 4f | -16.0 | 5740 | 30.1 | 1.45 | 0.998 |
| Au 5d | -12.6 | 2590 | 94.9 | 1.36 | 0.938 |
| Ti 3p | -44.6 | 1800 | 25.2 | 1.45 | 0.997 |
| Yb 6s | -5.2 | 172 | 13 | 1.45 | 0.158 |
| Co 4s | -7.7 | 350 | 17.8 | 1.26 | 0.376 |
| Co 4p | -3.7 | 93.3 | 1.74 | 1.26 | 0.116 |
| Au 6s | -6.5 | 273 | 21.2 | 1.36 | 0.304 |
| Au 6p | -3.3 | 84.4 | 5.98 | 1.36 | 0.0732 |

### YbTi6CoSbAuF36, polymorph F3, ordering F3-1

In r²SCAN+U, on a 6×3×3 mesh, the highest filled level is at 0.1881 eV. The settings and the last cycles are below, and then, as a sample of VASP's projections, those of the highest filled band of spin up at the first k-point. The atoms are 36 F, 6 Ti, 1 Co, 1 Sb, 1 Yb, 1 Au, in that order.

```
ENCUT = 500
ISMEAR = 0
SIGMA = 0.03
ISPIN = 2
LDAU = True
LDAUL = -1 -1 2 -1 3 -1
LDAUU = 0.0 0.0 3.7 0.0 5.0 0.0
METAGGA = R2SCAN
LORBIT = 1
RWIGS = 0.85 1.45 1.26 1.39 1.45 1.36

       N       E                     dE             d eps       ncg     rms          rms(c)
DAV:   4    -0.476510015562E+03   -0.70966E-05   -0.53037E-05 23576   0.211E-01    0.774E-01
DAV:   5    -0.476510018230E+03   -0.26685E-05   -0.76700E-05 23576   0.505E-01
   1 F= -.47651002E+03 E0= -.47651002E+03  d E =-.691706E-29  mag=     3.0000

band   201 # energy   -0.77795221 # occ.  1.00000000
ion      s     py     pz     px    dxy    dyz    dz2    dxz  x2-y2  fy3x2   fxyz   fyz2    fz3   fxz2   fzx2    fx3    tot
    1  0.000  0.000  0.000  0.000  0.000  0.000  0.000  0.000  0.000  0.000  0.000  0.000  0.000  0.000  0.000  0.000  0.000
    2  0.000  0.000  0.000  0.000  0.000  0.000  0.000  0.000  0.000  0.000  0.000  0.000  0.000  0.000  0.000  0.000  0.000
    3  0.000  0.000  0.000  0.000  0.000  0.000  0.000  0.000  0.000  0.000  0.000  0.000  0.000  0.000  0.000  0.000  0.000
    4  0.000  0.001  0.000  0.000  0.000  0.000  0.000  0.000  0.000  0.000  0.000  0.000  0.000  0.000  0.000  0.000  0.001
    5  0.000  0.000  0.000  0.001  0.000  0.000  0.000  0.000  0.000  0.000  0.000  0.000  0.000  0.000  0.000  0.000  0.001
    6  0.001  0.006  0.000  0.006  0.000  0.000  0.000  0.000  0.000  0.000  0.000  0.000  0.000  0.000  0.000  0.000  0.013
    7  0.000  0.001  0.000  0.005  0.000  0.000  0.000  0.000  0.000  0.000  0.000  0.000  0.000  0.000  0.000  0.000  0.006
    8  0.000  0.000  0.000  0.000  0.000  0.000  0.000  0.000  0.000  0.000  0.000  0.000  0.000  0.000  0.000  0.000  0.000
    9  0.000  0.000  0.001  0.000  0.000  0.000  0.000  0.000  0.000  0.000  0.000  0.000  0.000  0.000  0.000  0.000  0.001
   10  0.000  0.000  0.000  0.000  0.000  0.000  0.000  0.000  0.000  0.000  0.000  0.000  0.000  0.000  0.000  0.000  0.000
   11  0.000  0.000  0.003  0.001  0.000  0.000  0.000  0.000  0.000  0.000  0.000  0.000  0.000  0.000  0.000  0.000  0.004
   12  0.000  0.000  0.000  0.000  0.000  0.000  0.000  0.000  0.000  0.000  0.000  0.000  0.000  0.000  0.000  0.000  0.000
   13  0.000  0.004  0.000  0.005  0.000  0.000  0.000  0.000  0.000  0.000  0.000  0.000  0.000  0.000  0.000  0.000  0.009
   14  0.000  0.000  0.000  0.000  0.000  0.000  0.000  0.000  0.000  0.000  0.000  0.000  0.000  0.000  0.000  0.000  0.000
   15  0.000  0.000  0.000  0.002  0.000  0.000  0.000  0.000  0.000  0.000  0.000  0.000  0.000  0.000  0.000  0.000  0.002
   16  0.000  0.000  0.000  0.000  0.000  0.000  0.000  0.000  0.000  0.000  0.000  0.000  0.000  0.000  0.000  0.000  0.000
   17  0.000  0.000  0.009  0.002  0.000  0.000  0.000  0.000  0.000  0.000  0.000  0.000  0.000  0.000  0.000  0.000  0.012
   18  0.000  0.002  0.009  0.000  0.000  0.000  0.000  0.000  0.000  0.000  0.000  0.000  0.000  0.000  0.000  0.000  0.011
   19  0.000  0.000  0.000  0.000  0.000  0.000  0.000  0.000  0.000  0.000  0.000  0.000  0.000  0.000  0.000  0.000  0.001
   20  0.000  0.000  0.000  0.000  0.000  0.000  0.000  0.000  0.000  0.000  0.000  0.000  0.000  0.000  0.000  0.000  0.000
   21  0.000  0.000  0.000  0.001  0.000  0.000  0.000  0.000  0.000  0.000  0.000  0.000  0.000  0.000  0.000  0.000  0.001
   22  0.000  0.000  0.000  0.000  0.000  0.000  0.000  0.000  0.000  0.000  0.000  0.000  0.000  0.000  0.000  0.000  0.001
   23  0.000  0.000  0.005  0.001  0.000  0.000  0.000  0.000  0.000  0.000  0.000  0.000  0.000  0.000  0.000  0.000  0.006
   24  0.000  0.000  0.000  0.000  0.000  0.000  0.000  0.000  0.000  0.000  0.000  0.000  0.000  0.000  0.000  0.000  0.000
   25  0.000  0.000  0.000  0.000  0.000  0.000  0.000  0.000  0.000  0.000  0.000  0.000  0.000  0.000  0.000  0.000  0.000
   26  0.000  0.001  0.002  0.012  0.000  0.000  0.000  0.000  0.000  0.000  0.000  0.000  0.000  0.000  0.000  0.000  0.014
   27  0.000  0.000  0.000  0.000  0.000  0.000  0.000  0.000  0.000  0.000  0.000  0.000  0.000  0.000  0.000  0.000  0.000
   28  0.000  0.000  0.001  0.001  0.000  0.000  0.000  0.000  0.000  0.000  0.000  0.000  0.000  0.000  0.000  0.000  0.002
   29  0.000  0.002  0.001  0.002  0.000  0.000  0.000  0.000  0.000  0.000  0.000  0.000  0.000  0.000  0.000  0.000  0.005
   30  0.001  0.000  0.019  0.001  0.000  0.000  0.000  0.000  0.000  0.000  0.000  0.000  0.000  0.000  0.000  0.000  0.020
   31  0.000  0.000  0.000  0.000  0.000  0.000  0.000  0.000  0.000  0.000  0.000  0.000  0.000  0.000  0.000  0.000  0.000
   32  0.002  0.003  0.018  0.024  0.000  0.000  0.000  0.000  0.000  0.000  0.000  0.000  0.000  0.000  0.000  0.000  0.048
   33  0.000  0.000  0.000  0.001  0.000  0.000  0.000  0.000  0.000  0.000  0.000  0.000  0.000  0.000  0.000  0.000  0.001
   34  0.000  0.000  0.000  0.000  0.000  0.000  0.000  0.000  0.000  0.000  0.000  0.000  0.000  0.000  0.000  0.000  0.000
   35  0.000  0.000  0.000  0.000  0.000  0.000  0.000  0.000  0.000  0.000  0.000  0.000  0.000  0.000  0.000  0.000  0.000
   36  0.000  0.000  0.000  0.000  0.000  0.000  0.000  0.000  0.000  0.000  0.000  0.000  0.000  0.000  0.000  0.000  0.000
   37  0.000  0.000  0.000  0.002  0.001  0.000  0.001  0.003  0.001  0.000  0.000  0.000  0.000  0.000  0.000  0.000  0.010
   38  0.000  0.000  0.000  0.000  0.000  0.000  0.000  0.000  0.000  0.000  0.000  0.000  0.000  0.000  0.000  0.000  0.000
   39  0.001  0.000  0.003  0.002  0.001  0.003  0.004  0.000  0.000  0.000  0.001  0.001  0.001  0.000  0.000  0.000  0.015
   40  0.000  0.000  0.000  0.000  0.000  0.000  0.000  0.000  0.000  0.000  0.000  0.000  0.000  0.000  0.000  0.000  0.002
   41  0.000  0.000  0.000  0.000  0.000  0.000  0.000  0.000  0.000  0.000  0.000  0.000  0.000  0.000  0.000  0.000  0.000
   42  0.000  0.000  0.001  0.001  0.001  0.001  0.001  0.000  0.001  0.000  0.000  0.000  0.000  0.000  0.000  0.000  0.006
   43  0.000  0.000  0.000  0.000  0.021  0.000  0.002  0.022  0.000  0.000  0.000  0.000  0.000  0.000  0.000  0.000  0.045
   44  0.000  0.000  0.000  0.000  0.000  0.000  0.000  0.000  0.000  0.000  0.000  0.000  0.000  0.000  0.000  0.000  0.001
   45  0.000  0.000  0.000  0.000  0.000  0.000  0.000  0.000  0.000  0.000  0.000  0.000  0.000  0.000  0.000  0.000  0.000
   46  0.026  0.000  0.000  0.000  0.164  0.042  0.036  0.306  0.102  0.000  0.000  0.000  0.000  0.000  0.000  0.000  0.676
tot    0.032  0.022  0.073  0.069  0.188  0.047  0.044  0.331  0.105  0.000  0.001  0.001  0.001  0.000  0.000  0.000  0.915
```

In LAK+U, on a 6×3×3 mesh, the highest filled level is at 0.4532 eV. The settings and the last cycles are below, and then, as a sample of VASP's projections, those of the highest filled band of spin up at the first k-point. The atoms are 36 F, 6 Ti, 1 Co, 1 Sb, 1 Yb, 1 Au, in that order.

```
ENCUT = 500
ISMEAR = 0
SIGMA = 0.03
ISPIN = 2
LDAU = True
LDAUL = -1 -1 2 -1 3 -1
LDAUU = 0.0 0.0 3.7 0.0 5.0 0.0
METAGGA = LAK
LORBIT = 1
RWIGS = 0.85 1.45 1.26 1.39 1.45 1.36

       N       E                     dE             d eps       ncg     rms          rms(c)
DAV:   4    -0.789215684364E+02   -0.40349E-05   -0.41602E-05 24704   0.711E-02    0.213E-01
DAV:   5    -0.789215779209E+02   -0.94845E-05   -0.33253E-05 22264   0.148E-01
   1 F= -.78921578E+02 E0= -.78921578E+02  d E =-.374887E-11  mag=     3.0000

band   201 # energy   -0.75524207 # occ.  1.00000000
ion      s     py     pz     px    dxy    dyz    dz2    dxz  x2-y2  fy3x2   fxyz   fyz2    fz3   fxz2   fzx2    fx3    tot
    1  0.000  0.000  0.000  0.000  0.000  0.000  0.000  0.000  0.000  0.000  0.000  0.000  0.000  0.000  0.000  0.000  0.000
    2  0.000  0.000  0.000  0.000  0.000  0.000  0.000  0.000  0.000  0.000  0.000  0.000  0.000  0.000  0.000  0.000  0.000
    3  0.000  0.000  0.000  0.000  0.000  0.000  0.000  0.000  0.000  0.000  0.000  0.000  0.000  0.000  0.000  0.000  0.000
    4  0.000  0.001  0.000  0.000  0.000  0.000  0.000  0.000  0.000  0.000  0.000  0.000  0.000  0.000  0.000  0.000  0.001
    5  0.000  0.000  0.000  0.001  0.000  0.000  0.000  0.000  0.000  0.000  0.000  0.000  0.000  0.000  0.000  0.000  0.001
    6  0.001  0.006  0.000  0.007  0.000  0.000  0.000  0.000  0.000  0.000  0.000  0.000  0.000  0.000  0.000  0.000  0.014
    7  0.000  0.001  0.000  0.005  0.000  0.000  0.000  0.000  0.000  0.000  0.000  0.000  0.000  0.000  0.000  0.000  0.006
    8  0.000  0.000  0.000  0.000  0.000  0.000  0.000  0.000  0.000  0.000  0.000  0.000  0.000  0.000  0.000  0.000  0.001
    9  0.000  0.000  0.001  0.000  0.000  0.000  0.000  0.000  0.000  0.000  0.000  0.000  0.000  0.000  0.000  0.000  0.001
   10  0.000  0.000  0.000  0.000  0.000  0.000  0.000  0.000  0.000  0.000  0.000  0.000  0.000  0.000  0.000  0.000  0.000
   11  0.000  0.000  0.003  0.001  0.000  0.000  0.000  0.000  0.000  0.000  0.000  0.000  0.000  0.000  0.000  0.000  0.003
   12  0.000  0.000  0.000  0.000  0.000  0.000  0.000  0.000  0.000  0.000  0.000  0.000  0.000  0.000  0.000  0.000  0.000
   13  0.000  0.003  0.000  0.004  0.000  0.000  0.000  0.000  0.000  0.000  0.000  0.000  0.000  0.000  0.000  0.000  0.008
   14  0.000  0.000  0.000  0.000  0.000  0.000  0.000  0.000  0.000  0.000  0.000  0.000  0.000  0.000  0.000  0.000  0.000
   15  0.000  0.000  0.000  0.002  0.000  0.000  0.000  0.000  0.000  0.000  0.000  0.000  0.000  0.000  0.000  0.000  0.002
   16  0.000  0.000  0.000  0.000  0.000  0.000  0.000  0.000  0.000  0.000  0.000  0.000  0.000  0.000  0.000  0.000  0.000
   17  0.000  0.000  0.007  0.002  0.000  0.000  0.000  0.000  0.000  0.000  0.000  0.000  0.000  0.000  0.000  0.000  0.010
   18  0.000  0.002  0.007  0.000  0.000  0.000  0.000  0.000  0.000  0.000  0.000  0.000  0.000  0.000  0.000  0.000  0.010
   19  0.000  0.000  0.000  0.000  0.000  0.000  0.000  0.000  0.000  0.000  0.000  0.000  0.000  0.000  0.000  0.000  0.001
   20  0.000  0.000  0.000  0.000  0.000  0.000  0.000  0.000  0.000  0.000  0.000  0.000  0.000  0.000  0.000  0.000  0.000
   21  0.000  0.000  0.000  0.001  0.000  0.000  0.000  0.000  0.000  0.000  0.000  0.000  0.000  0.000  0.000  0.000  0.001
   22  0.000  0.000  0.000  0.000  0.000  0.000  0.000  0.000  0.000  0.000  0.000  0.000  0.000  0.000  0.000  0.000  0.000
   23  0.000  0.000  0.004  0.001  0.000  0.000  0.000  0.000  0.000  0.000  0.000  0.000  0.000  0.000  0.000  0.000  0.005
   24  0.000  0.000  0.000  0.000  0.000  0.000  0.000  0.000  0.000  0.000  0.000  0.000  0.000  0.000  0.000  0.000  0.000
   25  0.000  0.000  0.000  0.000  0.000  0.000  0.000  0.000  0.000  0.000  0.000  0.000  0.000  0.000  0.000  0.000  0.000
   26  0.000  0.001  0.002  0.011  0.000  0.000  0.000  0.000  0.000  0.000  0.000  0.000  0.000  0.000  0.000  0.000  0.014
   27  0.000  0.000  0.000  0.000  0.000  0.000  0.000  0.000  0.000  0.000  0.000  0.000  0.000  0.000  0.000  0.000  0.000
   28  0.000  0.000  0.001  0.001  0.000  0.000  0.000  0.000  0.000  0.000  0.000  0.000  0.000  0.000  0.000  0.000  0.002
   29  0.000  0.002  0.001  0.001  0.000  0.000  0.000  0.000  0.000  0.000  0.000  0.000  0.000  0.000  0.000  0.000  0.004
   30  0.001  0.000  0.019  0.001  0.000  0.000  0.000  0.000  0.000  0.000  0.000  0.000  0.000  0.000  0.000  0.000  0.021
   31  0.000  0.000  0.000  0.000  0.000  0.000  0.000  0.000  0.000  0.000  0.000  0.000  0.000  0.000  0.000  0.000  0.000
   32  0.002  0.003  0.019  0.025  0.000  0.000  0.000  0.000  0.000  0.000  0.000  0.000  0.000  0.000  0.000  0.000  0.048
   33  0.000  0.000  0.000  0.001  0.000  0.000  0.000  0.000  0.000  0.000  0.000  0.000  0.000  0.000  0.000  0.000  0.001
   34  0.000  0.000  0.000  0.000  0.000  0.000  0.000  0.000  0.000  0.000  0.000  0.000  0.000  0.000  0.000  0.000  0.000
   35  0.000  0.000  0.000  0.000  0.000  0.000  0.000  0.000  0.000  0.000  0.000  0.000  0.000  0.000  0.000  0.000  0.000
   36  0.000  0.000  0.000  0.000  0.000  0.000  0.000  0.000  0.000  0.000  0.000  0.000  0.000  0.000  0.000  0.000  0.000
   37  0.000  0.000  0.000  0.002  0.001  0.000  0.001  0.003  0.001  0.000  0.000  0.000  0.000  0.000  0.000  0.000  0.009
   38  0.000  0.000  0.000  0.000  0.000  0.000  0.000  0.000  0.000  0.000  0.000  0.000  0.000  0.000  0.000  0.000  0.000
   39  0.001  0.000  0.003  0.002  0.001  0.003  0.003  0.000  0.000  0.000  0.001  0.001  0.001  0.000  0.000  0.000  0.015
   40  0.000  0.000  0.000  0.000  0.000  0.000  0.000  0.000  0.000  0.000  0.000  0.000  0.000  0.000  0.000  0.000  0.001
   41  0.000  0.000  0.000  0.000  0.000  0.000  0.000  0.000  0.000  0.000  0.000  0.000  0.000  0.000  0.000  0.000  0.000
   42  0.000  0.000  0.001  0.001  0.001  0.001  0.001  0.000  0.001  0.000  0.000  0.000  0.000  0.000  0.000  0.000  0.006
   43  0.000  0.000  0.000  0.000  0.015  0.000  0.001  0.024  0.002  0.000  0.000  0.000  0.000  0.000  0.000  0.000  0.042
   44  0.000  0.000  0.000  0.000  0.000  0.000  0.000  0.000  0.000  0.000  0.000  0.000  0.000  0.000  0.000  0.000  0.001
   45  0.000  0.000  0.000  0.000  0.000  0.000  0.000  0.000  0.000  0.000  0.000  0.000  0.000  0.000  0.000  0.000  0.000
   46  0.029  0.000  0.000  0.000  0.170  0.044  0.037  0.299  0.103  0.000  0.000  0.000  0.000  0.000  0.000  0.000  0.682
tot    0.035  0.022  0.069  0.068  0.188  0.049  0.044  0.327  0.107  0.000  0.001  0.001  0.001  0.000  0.000  0.000  0.913
```

The filled states of r²SCAN+U, per eV and atom, summed from VASP's projections with a Gaussian of standard deviation 0.15 eV, and the two spectra in barns per eV and atom, are below. Rows with next to no filled states are left out.

| Binding energy (eV) | F s | F p | Ti s | Ti p | Ti d | Ti f | Co d | Sb s | Sb p | Sb d | Sb f | Yb p | Yb d | Yb f | Au d | At 1.5 keV | At 6 keV |
| --- | --- | --- | --- | --- | --- | --- | --- | --- | --- | --- | --- | --- | --- | --- | --- | --- | --- |
| -0.4 | 0.000 | 0.000 | 0.000 | 0.000 | 0.000 | 0.000 | 0.002 | 0.000 | 0.000 | 0.000 | 0.000 | 0.000 | 0.000 | 0.000 | 0.000 | 7.64 | 0.0368 |
| -0.2 | 0.000 | 0.003 | 0.000 | 0.000 | 0.000 | 0.000 | 0.030 | 0.000 | 0.000 | 0.000 | 0.000 | 0.000 | 0.000 | 0.000 | 0.000 | 21.4 | 0.116 |
| 0.0 | 0.000 | 0.010 | 0.000 | 0.000 | 0.001 | 0.000 | 0.095 | 0.000 | 0.000 | 0.000 | 0.000 | 0.000 | 0.000 | 0.000 | 0.000 | 35.3 | 0.291 |
| 0.2 | 0.000 | 0.006 | 0.000 | 0.000 | 0.001 | 0.000 | 0.052 | 0.000 | 0.000 | 0.000 | 0.000 | 0.000 | 0.000 | 0.000 | 0.001 | 43.9 | 0.783 |
| 0.4 | 0.000 | 0.009 | 0.000 | 0.000 | 0.001 | 0.000 | 0.005 | 0.000 | 0.000 | 0.000 | 0.000 | 0.000 | 0.000 | 0.000 | 0.015 | 61.1 | 1.83 |
| 0.6 | 0.001 | 0.019 | 0.000 | 0.001 | 0.002 | 0.000 | 0.000 | 0.000 | 0.000 | 0.000 | 0.000 | 0.000 | 0.000 | 0.000 | 0.035 | 90.2 | 3.13 |
| 0.8 | 0.000 | 0.014 | 0.000 | 0.001 | 0.001 | 0.000 | 0.002 | 0.000 | 0.000 | 0.000 | 0.000 | 0.000 | 0.000 | 0.000 | 0.039 | 125 | 4.35 |
| 1.0 | 0.000 | 0.020 | 0.000 | 0.001 | 0.001 | 0.000 | 0.015 | 0.000 | 0.000 | 0.000 | 0.000 | 0.000 | 0.000 | 0.000 | 0.047 | 185 | 6.24 |
| 1.2 | 0.001 | 0.052 | 0.000 | 0.001 | 0.003 | 0.001 | 0.052 | 0.000 | 0.000 | 0.000 | 0.000 | 0.000 | 0.000 | 0.000 | 0.083 | 291 | 9.56 |
| 1.4 | 0.001 | 0.092 | 0.001 | 0.002 | 0.004 | 0.001 | 0.080 | 0.000 | 0.000 | 0.000 | 0.000 | 0.000 | 0.000 | 0.000 | 0.149 | 392 | 12.8 |
| 1.6 | 0.001 | 0.130 | 0.000 | 0.001 | 0.004 | 0.002 | 0.083 | 0.000 | 0.000 | 0.000 | 0.000 | 0.000 | 0.000 | 0.000 | 0.153 | 393 | 12.6 |
| 1.8 | 0.000 | 0.217 | 0.000 | 0.001 | 0.003 | 0.001 | 0.036 | 0.000 | 0.000 | 0.000 | 0.001 | 0.000 | 0.000 | 0.000 | 0.079 | 285 | 8.59 |
| 2.0 | 0.000 | 0.326 | 0.000 | 0.001 | 0.002 | 0.001 | 0.009 | 0.000 | 0.000 | 0.001 | 0.003 | 0.000 | 0.000 | 0.000 | 0.018 | 171 | 4.18 |
| 2.2 | 0.000 | 0.443 | 0.000 | 0.001 | 0.004 | 0.004 | 0.008 | 0.000 | 0.000 | 0.002 | 0.004 | 0.000 | 0.000 | 0.000 | 0.004 | 134 | 2 |
| 2.4 | 0.001 | 0.764 | 0.000 | 0.002 | 0.007 | 0.009 | 0.014 | 0.000 | 0.000 | 0.004 | 0.004 | 0.000 | 0.000 | 0.001 | 0.006 | 167 | 1.82 |
| 2.6 | 0.001 | 1.039 | 0.001 | 0.004 | 0.011 | 0.015 | 0.015 | 0.000 | 0.001 | 0.005 | 0.004 | 0.000 | 0.001 | 0.002 | 0.010 | 222 | 2.38 |
| 2.8 | 0.001 | 1.182 | 0.001 | 0.007 | 0.015 | 0.021 | 0.015 | 0.000 | 0.001 | 0.006 | 0.003 | 0.000 | 0.001 | 0.004 | 0.012 | 268 | 2.93 |
| 3.0 | 0.002 | 1.253 | 0.002 | 0.010 | 0.021 | 0.026 | 0.015 | 0.000 | 0.001 | 0.006 | 0.002 | 0.001 | 0.002 | 0.005 | 0.014 | 296 | 3.31 |
| 3.2 | 0.002 | 1.181 | 0.003 | 0.013 | 0.027 | 0.027 | 0.014 | 0.000 | 0.001 | 0.006 | 0.002 | 0.001 | 0.002 | 0.008 | 0.015 | 309 | 3.55 |
| 3.4 | 0.003 | 1.038 | 0.005 | 0.018 | 0.032 | 0.023 | 0.013 | 0.000 | 0.002 | 0.005 | 0.001 | 0.001 | 0.002 | 0.011 | 0.015 | 316 | 3.69 |
| 3.6 | 0.003 | 0.906 | 0.006 | 0.023 | 0.038 | 0.019 | 0.012 | 0.000 | 0.002 | 0.004 | 0.001 | 0.001 | 0.002 | 0.014 | 0.014 | 336 | 3.82 |
| 3.8 | 0.004 | 0.825 | 0.006 | 0.028 | 0.048 | 0.016 | 0.012 | 0.000 | 0.002 | 0.003 | 0.001 | 0.001 | 0.002 | 0.022 | 0.015 | 403 | 4.19 |
| 4.0 | 0.003 | 0.743 | 0.006 | 0.028 | 0.054 | 0.013 | 0.012 | 0.000 | 0.002 | 0.003 | 0.001 | 0.001 | 0.002 | 0.053 | 0.015 | 528 | 4.86 |
| 4.2 | 0.003 | 0.664 | 0.005 | 0.025 | 0.052 | 0.011 | 0.013 | 0.000 | 0.002 | 0.002 | 0.001 | 0.001 | 0.002 | 0.098 | 0.016 | 636 | 5.41 |
| 4.4 | 0.003 | 0.600 | 0.006 | 0.025 | 0.050 | 0.009 | 0.015 | 0.000 | 0.002 | 0.002 | 0.000 | 0.001 | 0.002 | 0.086 | 0.014 | 633 | 5.37 |
| 4.6 | 0.003 | 0.618 | 0.008 | 0.028 | 0.059 | 0.008 | 0.015 | 0.000 | 0.003 | 0.001 | 0.000 | 0.002 | 0.003 | 0.059 | 0.012 | 561 | 5.01 |
| 4.8 | 0.004 | 0.640 | 0.010 | 0.027 | 0.073 | 0.008 | 0.014 | 0.000 | 0.003 | 0.001 | 0.000 | 0.002 | 0.004 | 0.052 | 0.011 | 532 | 4.93 |
| 5.0 | 0.004 | 0.620 | 0.010 | 0.022 | 0.083 | 0.007 | 0.012 | 0.000 | 0.005 | 0.000 | 0.000 | 0.002 | 0.005 | 0.053 | 0.011 | 649 | 5.67 |
| 5.2 | 0.004 | 0.597 | 0.011 | 0.019 | 0.085 | 0.006 | 0.010 | 0.000 | 0.010 | 0.000 | 0.000 | 0.002 | 0.005 | 0.110 | 0.011 | 995 | 7.64 |
| 5.4 | 0.004 | 0.592 | 0.012 | 0.019 | 0.088 | 0.004 | 0.009 | 0.000 | 0.014 | 0.000 | 0.001 | 0.001 | 0.005 | 0.266 | 0.011 | 1400 | 9.85 |
| 5.6 | 0.004 | 0.524 | 0.015 | 0.013 | 0.090 | 0.003 | 0.008 | 0.001 | 0.013 | 0.000 | 0.001 | 0.001 | 0.004 | 0.294 | 0.009 | 1420 | 10 |
| 5.8 | 0.003 | 0.498 | 0.020 | 0.009 | 0.104 | 0.002 | 0.007 | 0.001 | 0.014 | 0.000 | 0.001 | 0.001 | 0.003 | 0.125 | 0.010 | 996 | 7.74 |
| 6.0 | 0.002 | 0.387 | 0.016 | 0.007 | 0.086 | 0.002 | 0.010 | 0.001 | 0.009 | 0.000 | 0.001 | 0.001 | 0.003 | 0.038 | 0.011 | 517 | 5.02 |
| 6.2 | 0.001 | 0.223 | 0.009 | 0.004 | 0.044 | 0.001 | 0.018 | 0.001 | 0.007 | 0.000 | 0.000 | 0.000 | 0.001 | 0.009 | 0.008 | 239 | 3.25 |
| 6.4 | 0.001 | 0.188 | 0.009 | 0.002 | 0.041 | 0.001 | 0.015 | 0.001 | 0.004 | 0.000 | 0.000 | 0.000 | 0.001 | 0.003 | 0.009 | 135 | 2.48 |
| 6.6 | 0.000 | 0.155 | 0.007 | 0.002 | 0.040 | 0.001 | 0.007 | 0.000 | 0.002 | 0.000 | 0.000 | 0.000 | 0.000 | 0.002 | 0.011 | 128 | 2.27 |
| 6.8 | 0.000 | 0.064 | 0.002 | 0.001 | 0.015 | 0.000 | 0.001 | 0.000 | 0.000 | 0.000 | 0.000 | 0.000 | 0.000 | 0.016 | 0.013 | 178 | 2.27 |
| 7.0 | 0.000 | 0.029 | 0.001 | 0.000 | 0.005 | 0.000 | 0.000 | 0.000 | 0.000 | 0.000 | 0.000 | 0.000 | 0.000 | 0.053 | 0.010 | 216 | 2.03 |
| 7.2 | 0.000 | 0.005 | 0.000 | 0.000 | 0.001 | 0.000 | 0.000 | 0.000 | 0.000 | 0.000 | 0.000 | 0.000 | 0.000 | 0.029 | 0.002 | 163 | 1.27 |
| 7.4 | 0.000 | 0.000 | 0.000 | 0.000 | 0.000 | 0.000 | 0.000 | 0.000 | 0.000 | 0.000 | 0.000 | 0.000 | 0.000 | 0.003 | 0.000 | 69.6 | 0.478 |
| 8.2 | 0.000 | 0.000 | 0.000 | 0.000 | 0.000 | 0.000 | 0.000 | 0.000 | 0.000 | 0.000 | 0.000 | 0.000 | 0.000 | 0.000 | 0.000 | 6.91 | 0.349 |
| 8.4 | 0.002 | 0.010 | 0.000 | 0.000 | 0.000 | 0.000 | 0.000 | 0.009 | 0.000 | 0.000 | 0.000 | 0.000 | 0.000 | 0.000 | 0.000 | 20.8 | 1.05 |
| 8.6 | 0.007 | 0.041 | 0.000 | 0.000 | 0.000 | 0.000 | 0.001 | 0.035 | 0.000 | 0.000 | 0.000 | 0.000 | 0.000 | 0.000 | 0.000 | 34.3 | 1.73 |
| 8.8 | 0.005 | 0.031 | 0.000 | 0.000 | 0.000 | 0.000 | 0.001 | 0.026 | 0.000 | 0.000 | 0.000 | 0.000 | 0.000 | 0.000 | 0.000 | 31 | 1.57 |
| 9.0 | 0.001 | 0.004 | 0.000 | 0.000 | 0.000 | 0.000 | 0.000 | 0.004 | 0.000 | 0.000 | 0.000 | 0.000 | 0.000 | 0.000 | 0.000 | 15.4 | 0.776 |
| 21.8 | 0.009 | 0.000 | 0.000 | 0.000 | 0.000 | 0.000 | 0.000 | 0.000 | 0.000 | 0.001 | 0.000 | 0.000 | 0.000 | 0.000 | 0.000 | 57.8 | 1.13 |
| 22.0 | 0.067 | 0.000 | 0.000 | 0.000 | 0.000 | 0.000 | 0.000 | 0.000 | 0.000 | 0.008 | 0.000 | 0.000 | 0.000 | 0.000 | 0.000 | 144 | 2.85 |
| 22.2 | 0.127 | 0.000 | 0.000 | 0.000 | 0.000 | 0.000 | 0.000 | 0.000 | 0.001 | 0.014 | 0.000 | 0.000 | 0.000 | 0.000 | 0.000 | 261 | 5.34 |
| 22.4 | 0.178 | 0.001 | 0.001 | 0.005 | 0.003 | 0.002 | 0.000 | 0.000 | 0.001 | 0.011 | 0.000 | 0.002 | 0.000 | 0.000 | 0.000 | 429 | 9.24 |
| 22.6 | 0.417 | 0.001 | 0.003 | 0.026 | 0.012 | 0.009 | 0.000 | 0.000 | 0.001 | 0.003 | 0.000 | 0.011 | 0.000 | 0.000 | 0.000 | 666 | 15 |
| 22.8 | 0.581 | 0.002 | 0.005 | 0.037 | 0.015 | 0.014 | 0.000 | 0.000 | 0.001 | 0.000 | 0.000 | 0.019 | 0.000 | 0.000 | 0.000 | 889 | 20.6 |
| 23.0 | 0.585 | 0.002 | 0.003 | 0.028 | 0.012 | 0.010 | 0.000 | 0.000 | 0.003 | 0.000 | 0.001 | 0.034 | 0.000 | 0.000 | 0.000 | 1070 | 25.2 |
| 23.2 | 0.757 | 0.002 | 0.004 | 0.025 | 0.017 | 0.009 | 0.001 | 0.001 | 0.006 | 0.000 | 0.002 | 0.040 | 0.000 | 0.000 | 0.000 | 1250 | 29.2 |
| 23.4 | 0.912 | 0.002 | 0.005 | 0.020 | 0.026 | 0.008 | 0.001 | 0.002 | 0.006 | 0.001 | 0.002 | 0.017 | 0.001 | 0.000 | 0.001 | 1370 | 31.1 |
| 23.6 | 0.926 | 0.002 | 0.008 | 0.016 | 0.027 | 0.006 | 0.001 | 0.001 | 0.004 | 0.001 | 0.002 | 0.009 | 0.001 | 0.000 | 0.001 | 1310 | 29 |
| 23.8 | 0.641 | 0.001 | 0.010 | 0.012 | 0.016 | 0.004 | 0.000 | 0.000 | 0.001 | 0.000 | 0.001 | 0.006 | 0.001 | 0.000 | 0.001 | 1060 | 23.4 |
| 24.0 | 0.464 | 0.001 | 0.009 | 0.008 | 0.011 | 0.003 | 0.000 | 0.002 | 0.000 | 0.000 | 0.000 | 0.004 | 0.000 | 0.000 | 0.000 | 774 | 17.1 |
| 24.2 | 0.317 | 0.001 | 0.006 | 0.004 | 0.006 | 0.001 | 0.000 | 0.006 | 0.000 | 0.000 | 0.000 | 0.003 | 0.000 | 0.000 | 0.000 | 526 | 11.7 |
| 24.4 | 0.189 | 0.001 | 0.005 | 0.001 | 0.003 | 0.000 | 0.000 | 0.005 | 0.000 | 0.000 | 0.000 | 0.002 | 0.000 | 0.000 | 0.000 | 314 | 7.07 |
| 24.6 | 0.056 | 0.000 | 0.002 | 0.000 | 0.001 | 0.000 | 0.000 | 0.001 | 0.000 | 0.000 | 0.000 | 0.001 | 0.000 | 0.000 | 0.000 | 145 | 3.28 |
| 24.8 | 0.004 | 0.000 | 0.000 | 0.000 | 0.000 | 0.000 | 0.000 | 0.000 | 0.000 | 0.000 | 0.000 | 0.000 | 0.000 | 0.000 | 0.000 | 47.4 | 1.14 |
| 25.2 | 0.002 | 0.000 | 0.000 | 0.000 | 0.000 | 0.000 | 0.000 | 0.000 | 0.000 | 0.000 | 0.000 | 0.008 | 0.000 | 0.000 | 0.000 | 68.5 | 3.83 |
| 25.4 | 0.017 | 0.000 | 0.000 | 0.000 | 0.000 | 0.000 | 0.000 | 0.000 | 0.000 | 0.000 | 0.000 | 0.062 | 0.000 | 0.000 | 0.000 | 175 | 9.85 |
| 25.6 | 0.039 | 0.001 | 0.000 | 0.001 | 0.001 | 0.000 | 0.000 | 0.000 | 0.000 | 0.000 | 0.000 | 0.145 | 0.000 | 0.000 | 0.000 | 283 | 16 |
| 25.8 | 0.039 | 0.001 | 0.001 | 0.001 | 0.001 | 0.000 | 0.000 | 0.000 | 0.000 | 0.000 | 0.000 | 0.161 | 0.000 | 0.000 | 0.000 | 296 | 16.8 |
| 26.0 | 0.019 | 0.000 | 0.000 | 0.000 | 0.000 | 0.000 | 0.000 | 0.000 | 0.000 | 0.000 | 0.000 | 0.081 | 0.000 | 0.000 | 0.000 | 199 | 11.3 |
| 26.2 | 0.003 | 0.000 | 0.000 | 0.000 | 0.000 | 0.000 | 0.000 | 0.000 | 0.000 | 0.000 | 0.000 | 0.012 | 0.000 | 0.000 | 0.000 | 83.1 | 4.75 |
| 28.8 | 0.000 | 0.000 | 0.000 | 0.000 | 0.000 | 0.000 | 0.000 | 0.000 | 0.000 | 0.002 | 0.000 | 0.000 | 0.000 | 0.000 | 0.000 | 144 | 1.98 |
| 29.0 | 0.000 | 0.000 | 0.000 | 0.000 | 0.000 | 0.000 | 0.000 | 0.000 | 0.000 | 0.060 | 0.000 | 0.000 | 0.000 | 0.000 | 0.000 | 463 | 6.38 |
| 29.2 | 0.000 | 0.000 | 0.000 | 0.000 | 0.000 | 0.000 | 0.000 | 0.000 | 0.000 | 0.291 | 0.000 | 0.000 | 0.000 | 0.000 | 0.000 | 822 | 11.3 |
| 29.4 | 0.000 | 0.000 | 0.000 | 0.000 | 0.000 | 0.000 | 0.000 | 0.000 | 0.000 | 0.253 | 0.000 | 0.000 | 0.000 | 0.000 | 0.000 | 859 | 11.9 |
| 29.6 | 0.002 | 0.000 | 0.000 | 0.000 | 0.000 | 0.000 | 0.000 | 0.000 | 0.000 | 0.077 | 0.000 | 0.000 | 0.000 | 0.000 | 0.000 | 694 | 9.6 |
| 29.8 | 0.011 | 0.002 | 0.000 | 0.000 | 0.000 | 0.000 | 0.000 | 0.000 | 0.000 | 0.185 | 0.000 | 0.000 | 0.000 | 0.000 | 0.000 | 628 | 8.73 |
| 30.0 | 0.009 | 0.002 | 0.000 | 0.000 | 0.000 | 0.000 | 0.000 | 0.000 | 0.000 | 0.155 | 0.000 | 0.000 | 0.000 | 0.000 | 0.000 | 504 | 7.02 |
| 30.2 | 0.001 | 0.000 | 0.000 | 0.000 | 0.000 | 0.000 | 0.000 | 0.000 | 0.000 | 0.023 | 0.000 | 0.000 | 0.000 | 0.000 | 0.000 | 250 | 3.49 |
| 30.4 | 0.000 | 0.000 | 0.000 | 0.000 | 0.000 | 0.000 | 0.000 | 0.000 | 0.000 | 0.001 | 0.000 | 0.000 | 0.000 | 0.000 | 0.000 | 69.2 | 0.964 |

The peaks at 1.5 keV are below. A peak's place in LAK is the energy that has the same share of the electrons above it.

| Phase | Binding energy (eV) | In LAK (eV) | Height (b/eV per atom) | Made of |
| --- | --- | --- | --- | --- |
| F3-1 | 1.5 ± 0.3 | 1.8 | 409 | Au d 86% |
| F3-1 | 4.3 ± 0.2 | 4.5 | 649 | Yb f 71%, F p 15% |
| F3-1 | 5.5 ± 0.2 | 5.7 | 1480 | Yb f 88% |
| F3-1 | 7.0 ± 0.3 | 7.3 | 216 | Yb f 84%, Au d 11% |
| F3-1 | 8.7 ± 0.2 | 8.9 | 35.2 | Sb s 65%, F s 20%, F p 11% |
| F3-1 | 23.4 ± 0.9 | 24.3 | 1370 | F s 95% |
| F3-1 | 25.7 ± 0.3 | 26.0 | 306 | Yb p 84%, F s 16% |
| F3-1 | 29.3 ± 0.5 | 29.8 | 890 | Sb d 100% |

### TiF4, a competing phase

In r²SCAN, on a 7×3×2 mesh, the highest filled level is at -2.4096 eV. The settings and the last cycles are below, and then, as a sample of VASP's projections, those of the highest filled band at the first k-point. The atoms are 48 F, 12 Ti, in that order.

```
ENCUT = 500
ISMEAR = 0
SIGMA = 0.03
METAGGA = R2SCAN
LORBIT = 1
RWIGS = 0.85 1.45

       N       E                     dE             d eps       ncg     rms          rms(c)
DAV:   7    -0.549070963562E+03    0.63119E-04   -0.43444E-04 10856   0.219E-01    0.353E-02
DAV:   8    -0.549070924206E+03    0.39355E-04   -0.21141E-04  8584   0.107E-01
   1 F= -.54907092E+03 E0= -.54907092E+03  d E =-.340936E-37

band   240 # energy   -2.41075224 # occ.  2.00000000
ion      s     py     pz     px    dxy    dyz    dz2    dxz  x2-y2  fy3x2   fxyz   fyz2    fz3   fxz2   fzx2    fx3    tot
    1  0.000  0.000  0.001  0.012  0.000  0.000  0.000  0.000  0.000  0.000  0.000  0.000  0.000  0.000  0.000  0.000  0.014
    2  0.000  0.000  0.001  0.012  0.000  0.000  0.000  0.000  0.000  0.000  0.000  0.000  0.000  0.000  0.000  0.000  0.014
    3  0.000  0.000  0.001  0.012  0.000  0.000  0.000  0.000  0.000  0.000  0.000  0.000  0.000  0.000  0.000  0.000  0.014
    4  0.000  0.000  0.001  0.012  0.000  0.000  0.000  0.000  0.000  0.000  0.000  0.000  0.000  0.000  0.000  0.000  0.014
    5  0.000  0.000  0.022  0.002  0.000  0.000  0.000  0.000  0.000  0.000  0.000  0.000  0.000  0.000  0.000  0.000  0.024
    6  0.000  0.000  0.022  0.002  0.000  0.000  0.000  0.000  0.000  0.000  0.000  0.000  0.000  0.000  0.000  0.000  0.024
    7  0.000  0.000  0.022  0.002  0.000  0.000  0.000  0.000  0.000  0.000  0.000  0.000  0.000  0.000  0.000  0.000  0.024
    8  0.000  0.000  0.022  0.002  0.000  0.000  0.000  0.000  0.000  0.000  0.000  0.000  0.000  0.000  0.000  0.000  0.024
    9  0.000  0.000  0.003  0.006  0.000  0.000  0.000  0.000  0.000  0.000  0.000  0.000  0.000  0.000  0.000  0.000  0.009
   10  0.000  0.000  0.003  0.006  0.000  0.000  0.000  0.000  0.000  0.000  0.000  0.000  0.000  0.000  0.000  0.000  0.009
   11  0.000  0.000  0.003  0.006  0.000  0.000  0.000  0.000  0.000  0.000  0.000  0.000  0.000  0.000  0.000  0.000  0.009
   12  0.000  0.000  0.003  0.006  0.000  0.000  0.000  0.000  0.000  0.000  0.000  0.000  0.000  0.000  0.000  0.000  0.009
   13  0.000  0.000  0.000  0.000  0.000  0.000  0.000  0.000  0.000  0.000  0.000  0.000  0.000  0.000  0.000  0.000  0.000
   14  0.000  0.000  0.000  0.000  0.000  0.000  0.000  0.000  0.000  0.000  0.000  0.000  0.000  0.000  0.000  0.000  0.000
   15  0.000  0.000  0.000  0.000  0.000  0.000  0.000  0.000  0.000  0.000  0.000  0.000  0.000  0.000  0.000  0.000  0.000
   16  0.000  0.000  0.000  0.000  0.000  0.000  0.000  0.000  0.000  0.000  0.000  0.000  0.000  0.000  0.000  0.000  0.000
   17  0.000  0.000  0.000  0.001  0.000  0.000  0.000  0.000  0.000  0.000  0.000  0.000  0.000  0.000  0.000  0.000  0.001
   18  0.000  0.000  0.000  0.001  0.000  0.000  0.000  0.000  0.000  0.000  0.000  0.000  0.000  0.000  0.000  0.000  0.001
   19  0.000  0.000  0.000  0.001  0.000  0.000  0.000  0.000  0.000  0.000  0.000  0.000  0.000  0.000  0.000  0.000  0.001
   20  0.000  0.000  0.000  0.001  0.000  0.000  0.000  0.000  0.000  0.000  0.000  0.000  0.000  0.000  0.000  0.000  0.001
   21  0.000  0.000  0.002  0.000  0.000  0.000  0.000  0.000  0.000  0.000  0.000  0.000  0.000  0.000  0.000  0.000  0.002
   22  0.000  0.000  0.002  0.000  0.000  0.000  0.000  0.000  0.000  0.000  0.000  0.000  0.000  0.000  0.000  0.000  0.002
   23  0.000  0.000  0.002  0.000  0.000  0.000  0.000  0.000  0.000  0.000  0.000  0.000  0.000  0.000  0.000  0.000  0.002
   24  0.000  0.000  0.002  0.000  0.000  0.000  0.000  0.000  0.000  0.000  0.000  0.000  0.000  0.000  0.000  0.000  0.002
   25  0.000  0.000  0.009  0.043  0.000  0.000  0.000  0.000  0.000  0.000  0.000  0.000  0.000  0.000  0.000  0.000  0.052
   26  0.000  0.000  0.009  0.043  0.000  0.000  0.000  0.000  0.000  0.000  0.000  0.000  0.000  0.000  0.000  0.000  0.052
   27  0.000  0.000  0.009  0.043  0.000  0.000  0.000  0.000  0.000  0.000  0.000  0.000  0.000  0.000  0.000  0.000  0.052
   28  0.000  0.000  0.009  0.043  0.000  0.000  0.000  0.000  0.000  0.000  0.000  0.000  0.000  0.000  0.000  0.000  0.052
   29  0.000  0.000  0.047  0.008  0.000  0.000  0.000  0.000  0.000  0.000  0.000  0.000  0.000  0.000  0.000  0.000  0.055
   30  0.000  0.000  0.047  0.008  0.000  0.000  0.000  0.000  0.000  0.000  0.000  0.000  0.000  0.000  0.000  0.000  0.055
   31  0.000  0.000  0.047  0.008  0.000  0.000  0.000  0.000  0.000  0.000  0.000  0.000  0.000  0.000  0.000  0.000  0.055
   32  0.000  0.000  0.047  0.008  0.000  0.000  0.000  0.000  0.000  0.000  0.000  0.000  0.000  0.000  0.000  0.000  0.055
   33  0.000  0.000  0.001  0.000  0.000  0.000  0.000  0.000  0.000  0.000  0.000  0.000  0.000  0.000  0.000  0.000  0.001
   34  0.000  0.000  0.001  0.000  0.000  0.000  0.000  0.000  0.000  0.000  0.000  0.000  0.000  0.000  0.000  0.000  0.001
   35  0.000  0.000  0.001  0.000  0.000  0.000  0.000  0.000  0.000  0.000  0.000  0.000  0.000  0.000  0.000  0.000  0.001
   36  0.000  0.000  0.001  0.000  0.000  0.000  0.000  0.000  0.000  0.000  0.000  0.000  0.000  0.000  0.000  0.000  0.001
   37  0.000  0.000  0.003  0.020  0.000  0.000  0.000  0.000  0.000  0.000  0.000  0.000  0.000  0.000  0.000  0.000  0.023
   38  0.000  0.000  0.003  0.020  0.000  0.000  0.000  0.000  0.000  0.000  0.000  0.000  0.000  0.000  0.000  0.000  0.023
   39  0.000  0.000  0.003  0.020  0.000  0.000  0.000  0.000  0.000  0.000  0.000  0.000  0.000  0.000  0.000  0.000  0.023
   40  0.000  0.000  0.003  0.020  0.000  0.000  0.000  0.000  0.000  0.000  0.000  0.000  0.000  0.000  0.000  0.000  0.023
   41  0.000  0.000  0.003  0.007  0.000  0.000  0.000  0.000  0.000  0.000  0.000  0.000  0.000  0.000  0.000  0.000  0.011
   42  0.000  0.000  0.003  0.007  0.000  0.000  0.000  0.000  0.000  0.000  0.000  0.000  0.000  0.000  0.000  0.000  0.011
   43  0.000  0.000  0.003  0.007  0.000  0.000  0.000  0.000  0.000  0.000  0.000  0.000  0.000  0.000  0.000  0.000  0.011
   44  0.000  0.000  0.003  0.007  0.000  0.000  0.000  0.000  0.000  0.000  0.000  0.000  0.000  0.000  0.000  0.000  0.011
   45  0.000  0.000  0.010  0.003  0.000  0.000  0.000  0.000  0.000  0.000  0.000  0.000  0.000  0.000  0.000  0.000  0.013
   46  0.000  0.000  0.010  0.003  0.000  0.000  0.000  0.000  0.000  0.000  0.000  0.000  0.000  0.000  0.000  0.000  0.013
   47  0.000  0.000  0.010  0.003  0.000  0.000  0.000  0.000  0.000  0.000  0.000  0.000  0.000  0.000  0.000  0.000  0.013
   48  0.000  0.000  0.010  0.003  0.000  0.000  0.000  0.000  0.000  0.000  0.000  0.000  0.000  0.000  0.000  0.000  0.013
   49  0.000  0.000  0.000  0.001  0.000  0.000  0.000  0.000  0.000  0.000  0.000  0.000  0.000  0.001  0.000  0.000  0.002
   50  0.000  0.000  0.000  0.001  0.000  0.000  0.000  0.000  0.000  0.000  0.000  0.000  0.000  0.001  0.000  0.000  0.002
   51  0.000  0.000  0.000  0.001  0.000  0.000  0.000  0.000  0.000  0.000  0.000  0.000  0.000  0.001  0.000  0.000  0.002
   52  0.000  0.000  0.000  0.001  0.000  0.000  0.000  0.000  0.000  0.000  0.000  0.000  0.000  0.001  0.000  0.000  0.002
   53  0.000  0.000  0.000  0.000  0.000  0.000  0.000  0.000  0.000  0.000  0.000  0.000  0.000  0.000  0.000  0.000  0.001
   54  0.000  0.000  0.000  0.000  0.000  0.000  0.000  0.000  0.000  0.000  0.000  0.000  0.000  0.000  0.000  0.000  0.001
   55  0.000  0.000  0.000  0.000  0.000  0.000  0.000  0.000  0.000  0.000  0.000  0.000  0.000  0.000  0.000  0.000  0.001
   56  0.000  0.000  0.000  0.000  0.000  0.000  0.000  0.000  0.000  0.000  0.000  0.000  0.000  0.000  0.000  0.000  0.001
   57  0.000  0.000  0.000  0.000  0.000  0.000  0.000  0.000  0.000  0.000  0.000  0.000  0.000  0.000  0.000  0.000  0.001
   58  0.000  0.000  0.000  0.000  0.000  0.000  0.000  0.000  0.000  0.000  0.000  0.000  0.000  0.000  0.000  0.000  0.001
   59  0.000  0.000  0.000  0.000  0.000  0.000  0.000  0.000  0.000  0.000  0.000  0.000  0.000  0.000  0.000  0.000  0.001
   60  0.000  0.000  0.000  0.000  0.000  0.000  0.000  0.000  0.000  0.000  0.000  0.000  0.000  0.000  0.000  0.000  0.001
tot    0.001  0.000  0.410  0.414  0.000  0.000  0.001  0.001  0.000  0.000  0.000  0.000  0.002  0.004  0.001  0.001  0.834
```

In LAK, on a 7×3×2 mesh, the highest filled level is at -2.3846 eV. The settings and the last cycles are below, and then, as a sample of VASP's projections, those of the highest filled band at the first k-point. The atoms are 48 F, 12 Ti, in that order.

```
ENCUT = 500
ISMEAR = 0
SIGMA = 0.03
METAGGA = LAK
LORBIT = 1
RWIGS = 0.85 1.45

       N       E                     dE             d eps       ncg     rms          rms(c)
DAV:   7    -0.330843976593E+03    0.74739E-03   -0.38758E-03 16360   0.511E-01    0.422E-02
DAV:   8    -0.330843960452E+03    0.16141E-04   -0.54342E-04 12032   0.129E-01
   1 F= -.33084396E+03 E0= -.33084396E+03  d E =-.184346E-39

band   240 # energy   -2.38581545 # occ.  2.00000000
ion      s     py     pz     px    dxy    dyz    dz2    dxz  x2-y2  fy3x2   fxyz   fyz2    fz3   fxz2   fzx2    fx3    tot
    1  0.000  0.000  0.001  0.013  0.000  0.000  0.000  0.000  0.000  0.000  0.000  0.000  0.000  0.000  0.000  0.000  0.014
    2  0.000  0.000  0.001  0.013  0.000  0.000  0.000  0.000  0.000  0.000  0.000  0.000  0.000  0.000  0.000  0.000  0.014
    3  0.000  0.000  0.001  0.013  0.000  0.000  0.000  0.000  0.000  0.000  0.000  0.000  0.000  0.000  0.000  0.000  0.014
    4  0.000  0.000  0.001  0.013  0.000  0.000  0.000  0.000  0.000  0.000  0.000  0.000  0.000  0.000  0.000  0.000  0.014
    5  0.000  0.000  0.027  0.002  0.000  0.000  0.000  0.000  0.000  0.000  0.000  0.000  0.000  0.000  0.000  0.000  0.028
    6  0.000  0.000  0.027  0.002  0.000  0.000  0.000  0.000  0.000  0.000  0.000  0.000  0.000  0.000  0.000  0.000  0.028
    7  0.000  0.000  0.027  0.002  0.000  0.000  0.000  0.000  0.000  0.000  0.000  0.000  0.000  0.000  0.000  0.000  0.028
    8  0.000  0.000  0.027  0.002  0.000  0.000  0.000  0.000  0.000  0.000  0.000  0.000  0.000  0.000  0.000  0.000  0.028
    9  0.000  0.000  0.002  0.006  0.000  0.000  0.000  0.000  0.000  0.000  0.000  0.000  0.000  0.000  0.000  0.000  0.008
   10  0.000  0.000  0.002  0.006  0.000  0.000  0.000  0.000  0.000  0.000  0.000  0.000  0.000  0.000  0.000  0.000  0.008
   11  0.000  0.000  0.002  0.006  0.000  0.000  0.000  0.000  0.000  0.000  0.000  0.000  0.000  0.000  0.000  0.000  0.008
   12  0.000  0.000  0.002  0.006  0.000  0.000  0.000  0.000  0.000  0.000  0.000  0.000  0.000  0.000  0.000  0.000  0.008
   13  0.000  0.000  0.000  0.000  0.000  0.000  0.000  0.000  0.000  0.000  0.000  0.000  0.000  0.000  0.000  0.000  0.000
   14  0.000  0.000  0.000  0.000  0.000  0.000  0.000  0.000  0.000  0.000  0.000  0.000  0.000  0.000  0.000  0.000  0.000
   15  0.000  0.000  0.000  0.000  0.000  0.000  0.000  0.000  0.000  0.000  0.000  0.000  0.000  0.000  0.000  0.000  0.000
   16  0.000  0.000  0.000  0.000  0.000  0.000  0.000  0.000  0.000  0.000  0.000  0.000  0.000  0.000  0.000  0.000  0.000
   17  0.000  0.000  0.000  0.001  0.000  0.000  0.000  0.000  0.000  0.000  0.000  0.000  0.000  0.000  0.000  0.000  0.001
   18  0.000  0.000  0.000  0.001  0.000  0.000  0.000  0.000  0.000  0.000  0.000  0.000  0.000  0.000  0.000  0.000  0.001
   19  0.000  0.000  0.000  0.001  0.000  0.000  0.000  0.000  0.000  0.000  0.000  0.000  0.000  0.000  0.000  0.000  0.001
   20  0.000  0.000  0.000  0.001  0.000  0.000  0.000  0.000  0.000  0.000  0.000  0.000  0.000  0.000  0.000  0.000  0.001
   21  0.000  0.000  0.003  0.000  0.000  0.000  0.000  0.000  0.000  0.000  0.000  0.000  0.000  0.000  0.000  0.000  0.003
   22  0.000  0.000  0.003  0.000  0.000  0.000  0.000  0.000  0.000  0.000  0.000  0.000  0.000  0.000  0.000  0.000  0.003
   23  0.000  0.000  0.003  0.000  0.000  0.000  0.000  0.000  0.000  0.000  0.000  0.000  0.000  0.000  0.000  0.000  0.003
   24  0.000  0.000  0.003  0.000  0.000  0.000  0.000  0.000  0.000  0.000  0.000  0.000  0.000  0.000  0.000  0.000  0.003
   25  0.000  0.000  0.008  0.049  0.000  0.000  0.000  0.000  0.000  0.000  0.000  0.000  0.000  0.000  0.000  0.000  0.057
   26  0.000  0.000  0.008  0.049  0.000  0.000  0.000  0.000  0.000  0.000  0.000  0.000  0.000  0.000  0.000  0.000  0.057
   27  0.000  0.000  0.008  0.049  0.000  0.000  0.000  0.000  0.000  0.000  0.000  0.000  0.000  0.000  0.000  0.000  0.057
   28  0.000  0.000  0.008  0.049  0.000  0.000  0.000  0.000  0.000  0.000  0.000  0.000  0.000  0.000  0.000  0.000  0.057
   29  0.000  0.000  0.044  0.007  0.000  0.000  0.000  0.000  0.000  0.000  0.000  0.000  0.000  0.000  0.000  0.000  0.051
   30  0.000  0.000  0.044  0.007  0.000  0.000  0.000  0.000  0.000  0.000  0.000  0.000  0.000  0.000  0.000  0.000  0.051
   31  0.000  0.000  0.044  0.007  0.000  0.000  0.000  0.000  0.000  0.000  0.000  0.000  0.000  0.000  0.000  0.000  0.051
   32  0.000  0.000  0.044  0.007  0.000  0.000  0.000  0.000  0.000  0.000  0.000  0.000  0.000  0.000  0.000  0.000  0.051
   33  0.000  0.000  0.001  0.000  0.000  0.000  0.000  0.000  0.000  0.000  0.000  0.000  0.000  0.000  0.000  0.000  0.001
   34  0.000  0.000  0.001  0.000  0.000  0.000  0.000  0.000  0.000  0.000  0.000  0.000  0.000  0.000  0.000  0.000  0.001
   35  0.000  0.000  0.001  0.000  0.000  0.000  0.000  0.000  0.000  0.000  0.000  0.000  0.000  0.000  0.000  0.000  0.001
   36  0.000  0.000  0.001  0.000  0.000  0.000  0.000  0.000  0.000  0.000  0.000  0.000  0.000  0.000  0.000  0.000  0.001
   37  0.000  0.000  0.003  0.018  0.000  0.000  0.000  0.000  0.000  0.000  0.000  0.000  0.000  0.000  0.000  0.000  0.021
   38  0.000  0.000  0.003  0.018  0.000  0.000  0.000  0.000  0.000  0.000  0.000  0.000  0.000  0.000  0.000  0.000  0.021
   39  0.000  0.000  0.003  0.018  0.000  0.000  0.000  0.000  0.000  0.000  0.000  0.000  0.000  0.000  0.000  0.000  0.021
   40  0.000  0.000  0.003  0.018  0.000  0.000  0.000  0.000  0.000  0.000  0.000  0.000  0.000  0.000  0.000  0.000  0.021
   41  0.000  0.000  0.002  0.006  0.000  0.000  0.000  0.000  0.000  0.000  0.000  0.000  0.000  0.000  0.000  0.000  0.009
   42  0.000  0.000  0.002  0.006  0.000  0.000  0.000  0.000  0.000  0.000  0.000  0.000  0.000  0.000  0.000  0.000  0.009
   43  0.000  0.000  0.002  0.006  0.000  0.000  0.000  0.000  0.000  0.000  0.000  0.000  0.000  0.000  0.000  0.000  0.009
   44  0.000  0.000  0.002  0.006  0.000  0.000  0.000  0.000  0.000  0.000  0.000  0.000  0.000  0.000  0.000  0.000  0.009
   45  0.000  0.000  0.008  0.002  0.000  0.000  0.000  0.000  0.000  0.000  0.000  0.000  0.000  0.000  0.000  0.000  0.010
   46  0.000  0.000  0.008  0.002  0.000  0.000  0.000  0.000  0.000  0.000  0.000  0.000  0.000  0.000  0.000  0.000  0.010
   47  0.000  0.000  0.008  0.002  0.000  0.000  0.000  0.000  0.000  0.000  0.000  0.000  0.000  0.000  0.000  0.000  0.010
   48  0.000  0.000  0.008  0.002  0.000  0.000  0.000  0.000  0.000  0.000  0.000  0.000  0.000  0.000  0.000  0.000  0.010
   49  0.000  0.000  0.000  0.001  0.000  0.000  0.000  0.000  0.000  0.000  0.000  0.000  0.000  0.001  0.000  0.000  0.003
   50  0.000  0.000  0.000  0.001  0.000  0.000  0.000  0.000  0.000  0.000  0.000  0.000  0.000  0.001  0.000  0.000  0.003
   51  0.000  0.000  0.000  0.001  0.000  0.000  0.000  0.000  0.000  0.000  0.000  0.000  0.000  0.001  0.000  0.000  0.003
   52  0.000  0.000  0.000  0.001  0.000  0.000  0.000  0.000  0.000  0.000  0.000  0.000  0.000  0.001  0.000  0.000  0.003
   53  0.000  0.000  0.000  0.000  0.000  0.000  0.000  0.000  0.000  0.000  0.000  0.000  0.000  0.000  0.000  0.000  0.001
   54  0.000  0.000  0.000  0.000  0.000  0.000  0.000  0.000  0.000  0.000  0.000  0.000  0.000  0.000  0.000  0.000  0.001
   55  0.000  0.000  0.000  0.000  0.000  0.000  0.000  0.000  0.000  0.000  0.000  0.000  0.000  0.000  0.000  0.000  0.001
   56  0.000  0.000  0.000  0.000  0.000  0.000  0.000  0.000  0.000  0.000  0.000  0.000  0.000  0.000  0.000  0.000  0.001
   57  0.000  0.000  0.000  0.000  0.000  0.000  0.000  0.000  0.000  0.000  0.000  0.000  0.000  0.000  0.000  0.000  0.001
   58  0.000  0.000  0.000  0.000  0.000  0.000  0.000  0.000  0.000  0.000  0.000  0.000  0.000  0.000  0.000  0.000  0.001
   59  0.000  0.000  0.000  0.000  0.000  0.000  0.000  0.000  0.000  0.000  0.000  0.000  0.000  0.000  0.000  0.000  0.001
   60  0.000  0.000  0.000  0.000  0.000  0.000  0.000  0.000  0.000  0.000  0.000  0.000  0.000  0.000  0.000  0.000  0.001
tot    0.001  0.000  0.400  0.423  0.000  0.000  0.001  0.001  0.000  0.000  0.000  0.000  0.002  0.003  0.001  0.001  0.833
```

The filled states of r²SCAN, per eV and atom, summed from VASP's projections with a Gaussian of standard deviation 0.15 eV, and the two spectra in barns per eV and atom, are below. Rows with next to no filled states are left out.

| Binding energy (eV) | F s | F p | Ti s | Ti p | Ti d | Ti f | At 1.5 keV | At 6 keV |
| --- | --- | --- | --- | --- | --- | --- | --- | --- |
| -0.4 | 0.000 | 0.004 | 0.000 | 0.000 | 0.000 | 0.000 | 10.2 | 0.0594 |
| -0.2 | 0.000 | 0.104 | 0.000 | 0.001 | 0.000 | 0.001 | 37.4 | 0.218 |
| 0.0 | 0.000 | 0.560 | 0.000 | 0.005 | 0.003 | 0.008 | 87.1 | 0.503 |
| 0.2 | 0.000 | 0.987 | 0.001 | 0.006 | 0.010 | 0.021 | 144 | 0.826 |
| 0.4 | 0.000 | 1.273 | 0.001 | 0.006 | 0.023 | 0.036 | 191 | 1.11 |
| 0.6 | 0.001 | 1.556 | 0.001 | 0.012 | 0.037 | 0.050 | 221 | 1.33 |
| 0.8 | 0.001 | 1.415 | 0.003 | 0.020 | 0.043 | 0.047 | 227 | 1.49 |
| 1.0 | 0.003 | 1.230 | 0.006 | 0.039 | 0.053 | 0.040 | 221 | 1.63 |
| 1.2 | 0.004 | 1.124 | 0.010 | 0.059 | 0.061 | 0.036 | 207 | 1.72 |
| 1.4 | 0.004 | 0.858 | 0.013 | 0.050 | 0.063 | 0.025 | 187 | 1.74 |
| 1.6 | 0.005 | 0.729 | 0.020 | 0.031 | 0.086 | 0.019 | 176 | 1.76 |
| 1.8 | 0.006 | 0.884 | 0.022 | 0.033 | 0.135 | 0.019 | 178 | 1.79 |
| 2.0 | 0.006 | 0.909 | 0.016 | 0.037 | 0.146 | 0.017 | 173 | 1.64 |
| 2.2 | 0.004 | 0.721 | 0.009 | 0.029 | 0.112 | 0.011 | 149 | 1.3 |
| 2.4 | 0.002 | 0.593 | 0.004 | 0.019 | 0.091 | 0.007 | 120 | 0.949 |
| 2.6 | 0.001 | 0.481 | 0.002 | 0.014 | 0.079 | 0.005 | 102 | 0.74 |
| 2.8 | 0.001 | 0.491 | 0.001 | 0.020 | 0.080 | 0.006 | 98.1 | 0.723 |
| 3.0 | 0.001 | 0.515 | 0.003 | 0.025 | 0.086 | 0.007 | 106 | 0.905 |
| 3.2 | 0.001 | 0.503 | 0.012 | 0.034 | 0.087 | 0.009 | 122 | 1.3 |
| 3.4 | 0.003 | 0.613 | 0.036 | 0.032 | 0.154 | 0.006 | 137 | 1.7 |
| 3.6 | 0.004 | 0.617 | 0.037 | 0.022 | 0.196 | 0.003 | 127 | 1.66 |
| 3.8 | 0.001 | 0.297 | 0.015 | 0.012 | 0.099 | 0.003 | 91.2 | 1.19 |
| 4.0 | 0.000 | 0.202 | 0.011 | 0.013 | 0.057 | 0.004 | 58.1 | 0.761 |
| 4.2 | 0.000 | 0.113 | 0.007 | 0.006 | 0.033 | 0.002 | 41.7 | 0.585 |
| 4.4 | 0.000 | 0.155 | 0.015 | 0.003 | 0.055 | 0.001 | 37 | 0.566 |
| 4.6 | 0.000 | 0.156 | 0.015 | 0.002 | 0.057 | 0.001 | 30.1 | 0.477 |
| 4.8 | 0.000 | 0.032 | 0.003 | 0.000 | 0.012 | 0.000 | 16 | 0.255 |
| 5.0 | 0.000 | 0.001 | 0.000 | 0.000 | 0.000 | 0.000 | 4.87 | 0.078 |
| 20.0 | 0.009 | 0.000 | 0.000 | 0.001 | 0.000 | 0.000 | 172 | 3.62 |
| 20.2 | 0.185 | 0.000 | 0.001 | 0.016 | 0.006 | 0.005 | 586 | 12.4 |
| 20.4 | 0.874 | 0.002 | 0.007 | 0.070 | 0.028 | 0.025 | 1190 | 25.2 |
| 20.6 | 1.316 | 0.004 | 0.015 | 0.094 | 0.050 | 0.035 | 1480 | 31.3 |
| 20.8 | 0.731 | 0.002 | 0.012 | 0.045 | 0.032 | 0.018 | 1210 | 25.5 |
| 21.0 | 0.264 | 0.001 | 0.004 | 0.007 | 0.015 | 0.003 | 869 | 18.5 |
| 21.2 | 0.594 | 0.001 | 0.008 | 0.003 | 0.037 | 0.002 | 867 | 18.5 |
| 21.4 | 0.702 | 0.001 | 0.011 | 0.011 | 0.035 | 0.004 | 961 | 20.5 |
| 21.6 | 0.606 | 0.000 | 0.010 | 0.023 | 0.015 | 0.008 | 911 | 19.4 |
| 21.8 | 0.457 | 0.000 | 0.009 | 0.019 | 0.008 | 0.006 | 769 | 16.4 |
| 22.0 | 0.422 | 0.000 | 0.012 | 0.009 | 0.012 | 0.003 | 609 | 13 |
| 22.2 | 0.280 | 0.000 | 0.009 | 0.003 | 0.010 | 0.001 | 403 | 8.66 |
| 22.4 | 0.058 | 0.000 | 0.002 | 0.000 | 0.002 | 0.000 | 187 | 4.02 |
| 22.6 | 0.003 | 0.000 | 0.000 | 0.000 | 0.000 | 0.000 | 53.6 | 1.16 |
| 32.2 | 0.000 | 0.000 | 0.000 | 0.004 | 0.000 | 0.000 | 217 | 3.07 |
| 32.4 | 0.002 | 0.001 | 0.000 | 0.135 | 0.000 | 0.000 | 926 | 13.1 |
| 32.6 | 0.020 | 0.007 | 0.000 | 1.184 | 0.000 | 0.000 | 2260 | 31.9 |
| 32.8 | 0.056 | 0.017 | 0.000 | 2.693 | 0.001 | 0.001 | 3140 | 44.3 |
| 33.0 | 0.036 | 0.010 | 0.000 | 1.496 | 0.001 | 0.001 | 2470 | 35 |
| 33.2 | 0.005 | 0.001 | 0.000 | 0.182 | 0.000 | 0.000 | 1100 | 15.6 |
| 33.4 | 0.000 | 0.000 | 0.000 | 0.004 | 0.000 | 0.000 | 274 | 3.88 |

The peaks at 1.5 keV are below. A peak's place in LAK is the energy that has the same share of the electrons above it.

| Phase | Binding energy (eV) | In LAK (eV) | Height (b/eV per atom) | Made of |
| --- | --- | --- | --- | --- |
| TiF4 | 0.8 ± <0.1 | 0.8 | 227 | F p 90% |
| TiF4 | 3.4 ± <0.1 | 3.4 | 137 | F p 61%, Ti s 15%, Ti p 12% |
| TiF4 | 20.6 ± 0.6 | 21.2 | 1480 | F s 97% |
| TiF4 | 21.4 ± 0.7 | 22.1 | 961 | F s 98% |
| TiF4 | 32.8 ± 0.5 | 33.3 | 3140 | Ti p 98% |

### YbTiF7, a competing phase

In r²SCAN+U, on a 5×5×4 mesh, the highest filled level is at -1.4159 eV. The settings and the last cycles are below, and then, as a sample of VASP's projections, those of the highest filled band of spin up at the first k-point. The atoms are 14 F, 2 Ti, 2 Yb, in that order.

```
ENCUT = 500
ISMEAR = 0
SIGMA = 0.03
ISPIN = 2
LDAU = True
LDAUL = -1 -1 3
LDAUU = 0.0 0.0 5.0
METAGGA = R2SCAN
LORBIT = 1
RWIGS = 0.85 1.45 1.45

       N       E                     dE             d eps       ncg     rms          rms(c)
DAV:   4    -0.214667217076E+03   -0.72952E-06   -0.46278E-06 10512   0.275E-02    0.407E-02
DAV:   5    -0.214667219272E+03   -0.21963E-05   -0.21624E-06  9376   0.420E-02
   1 F= -.21466722E+03 E0= -.21466722E+03  d E =-.339382E-27  mag=     2.0000

band    86 # energy   -1.43600409 # occ.  1.00000000
ion      s     py     pz     px    dxy    dyz    dz2    dxz  x2-y2  fy3x2   fxyz   fyz2    fz3   fxz2   fzx2    fx3    tot
    1  0.000  0.108  0.129  0.069  0.000  0.000  0.000  0.000  0.000  0.000  0.000  0.000  0.000  0.000  0.000  0.000  0.306
    2  0.000  0.108  0.129  0.069  0.000  0.000  0.000  0.000  0.000  0.000  0.000  0.000  0.000  0.000  0.000  0.000  0.306
    3  0.000  0.001  0.003  0.001  0.000  0.000  0.000  0.000  0.000  0.000  0.000  0.000  0.000  0.000  0.000  0.000  0.005
    4  0.000  0.001  0.003  0.001  0.000  0.000  0.000  0.000  0.000  0.000  0.000  0.000  0.000  0.000  0.000  0.000  0.005
    5  0.000  0.006  0.000  0.000  0.000  0.000  0.000  0.000  0.000  0.000  0.000  0.000  0.000  0.000  0.000  0.000  0.006
    6  0.000  0.006  0.000  0.000  0.000  0.000  0.000  0.000  0.000  0.000  0.000  0.000  0.000  0.000  0.000  0.000  0.006
    7  0.000  0.002  0.003  0.000  0.000  0.000  0.000  0.000  0.000  0.000  0.000  0.000  0.000  0.000  0.000  0.000  0.005
    8  0.000  0.002  0.003  0.000  0.000  0.000  0.000  0.000  0.000  0.000  0.000  0.000  0.000  0.000  0.000  0.000  0.005
    9  0.000  0.005  0.015  0.013  0.000  0.000  0.000  0.000  0.000  0.000  0.000  0.000  0.000  0.000  0.000  0.000  0.034
   10  0.000  0.005  0.015  0.013  0.000  0.000  0.000  0.000  0.000  0.000  0.000  0.000  0.000  0.000  0.000  0.000  0.034
   11  0.000  0.000  0.023  0.003  0.000  0.000  0.000  0.000  0.000  0.000  0.000  0.000  0.000  0.000  0.000  0.000  0.026
   12  0.000  0.000  0.023  0.003  0.000  0.000  0.000  0.000  0.000  0.000  0.000  0.000  0.000  0.000  0.000  0.000  0.026
   13  0.000  0.012  0.001  0.002  0.000  0.000  0.000  0.000  0.000  0.000  0.000  0.000  0.000  0.000  0.000  0.000  0.015
   14  0.000  0.012  0.001  0.002  0.000  0.000  0.000  0.000  0.000  0.000  0.000  0.000  0.000  0.000  0.000  0.000  0.015
   15  0.000  0.000  0.000  0.000  0.000  0.003  0.000  0.000  0.000  0.000  0.001  0.000  0.000  0.000  0.000  0.000  0.004
   16  0.000  0.000  0.000  0.000  0.000  0.003  0.000  0.000  0.000  0.000  0.001  0.000  0.000  0.000  0.000  0.000  0.004
   17  0.000  0.000  0.000  0.000  0.000  0.000  0.000  0.000  0.000  0.000  0.003  0.002  0.001  0.000  0.000  0.000  0.007
   18  0.000  0.000  0.000  0.000  0.000  0.000  0.000  0.000  0.000  0.000  0.003  0.002  0.001  0.000  0.000  0.000  0.007
tot    0.000  0.272  0.346  0.175  0.000  0.006  0.000  0.000  0.001  0.000  0.007  0.005  0.003  0.001  0.001  0.000  0.817
```

In LAK+U, on a 5×5×4 mesh, the highest filled level is at -1.3798 eV. The settings and the last cycles are below, and then, as a sample of VASP's projections, those of the highest filled band of spin up at the first k-point. The atoms are 14 F, 2 Ti, 2 Yb, in that order.

```
ENCUT = 500
ISMEAR = 0
SIGMA = 0.03
ISPIN = 2
LDAU = True
LDAUL = -1 -1 3
LDAUU = 0.0 0.0 5.0
METAGGA = LAK
LORBIT = 1
RWIGS = 0.85 1.45 1.45

       N       E                     dE             d eps       ncg     rms          rms(c)
DAV:   4     0.120525077366E+02   -0.67440E-05   -0.14941E-05 11472   0.115E-01    0.103E-01
DAV:   5     0.120524995771E+02   -0.81595E-05   -0.11522E-05  9752   0.443E-02
   1 F= 0.12052500E+02 E0= 0.12052500E+02  d E =-.150148E-16  mag=     2.0000

band    86 # energy   -1.40793749 # occ.  1.00000000
ion      s     py     pz     px    dxy    dyz    dz2    dxz  x2-y2  fy3x2   fxyz   fyz2    fz3   fxz2   fzx2    fx3    tot
    1  0.000  0.108  0.129  0.068  0.000  0.000  0.000  0.000  0.000  0.000  0.000  0.000  0.000  0.000  0.000  0.000  0.306
    2  0.000  0.108  0.129  0.068  0.000  0.000  0.000  0.000  0.000  0.000  0.000  0.000  0.000  0.000  0.000  0.000  0.306
    3  0.000  0.001  0.003  0.001  0.000  0.000  0.000  0.000  0.000  0.000  0.000  0.000  0.000  0.000  0.000  0.000  0.005
    4  0.000  0.001  0.003  0.001  0.000  0.000  0.000  0.000  0.000  0.000  0.000  0.000  0.000  0.000  0.000  0.000  0.005
    5  0.000  0.006  0.000  0.000  0.000  0.000  0.000  0.000  0.000  0.000  0.000  0.000  0.000  0.000  0.000  0.000  0.006
    6  0.000  0.006  0.000  0.000  0.000  0.000  0.000  0.000  0.000  0.000  0.000  0.000  0.000  0.000  0.000  0.000  0.006
    7  0.000  0.002  0.003  0.000  0.000  0.000  0.000  0.000  0.000  0.000  0.000  0.000  0.000  0.000  0.000  0.000  0.005
    8  0.000  0.002  0.003  0.000  0.000  0.000  0.000  0.000  0.000  0.000  0.000  0.000  0.000  0.000  0.000  0.000  0.005
    9  0.000  0.005  0.015  0.013  0.000  0.000  0.000  0.000  0.000  0.000  0.000  0.000  0.000  0.000  0.000  0.000  0.034
   10  0.000  0.005  0.015  0.013  0.000  0.000  0.000  0.000  0.000  0.000  0.000  0.000  0.000  0.000  0.000  0.000  0.034
   11  0.000  0.000  0.023  0.003  0.000  0.000  0.000  0.000  0.000  0.000  0.000  0.000  0.000  0.000  0.000  0.000  0.026
   12  0.000  0.000  0.023  0.003  0.000  0.000  0.000  0.000  0.000  0.000  0.000  0.000  0.000  0.000  0.000  0.000  0.026
   13  0.000  0.013  0.001  0.002  0.000  0.000  0.000  0.000  0.000  0.000  0.000  0.000  0.000  0.000  0.000  0.000  0.015
   14  0.000  0.013  0.001  0.002  0.000  0.000  0.000  0.000  0.000  0.000  0.000  0.000  0.000  0.000  0.000  0.000  0.015
   15  0.000  0.000  0.000  0.000  0.000  0.003  0.000  0.000  0.000  0.000  0.001  0.000  0.000  0.000  0.000  0.000  0.004
   16  0.000  0.000  0.000  0.000  0.000  0.003  0.000  0.000  0.000  0.000  0.001  0.000  0.000  0.000  0.000  0.000  0.004
   17  0.000  0.000  0.000  0.000  0.000  0.000  0.000  0.000  0.000  0.000  0.003  0.002  0.001  0.000  0.000  0.000  0.007
   18  0.000  0.000  0.000  0.000  0.000  0.000  0.000  0.000  0.000  0.000  0.003  0.002  0.001  0.000  0.000  0.000  0.007
tot    0.000  0.273  0.347  0.173  0.000  0.006  0.000  0.000  0.001  0.000  0.007  0.005  0.003  0.001  0.001  0.000  0.816
```

The filled states of r²SCAN+U, per eV and atom, summed from VASP's projections with a Gaussian of standard deviation 0.15 eV, and the two spectra in barns per eV and atom, are below. Rows with next to no filled states are left out.

| Binding energy (eV) | F s | F p | Ti s | Ti p | Ti d | Ti f | Yb s | Yb p | Yb d | Yb f | At 1.5 keV | At 6 keV |
| --- | --- | --- | --- | --- | --- | --- | --- | --- | --- | --- | --- | --- |
| -0.4 | 0.000 | 0.003 | 0.000 | 0.000 | 0.000 | 0.000 | 0.000 | 0.000 | 0.000 | 0.000 | 15.3 | 0.0874 |
| -0.2 | 0.000 | 0.068 | 0.000 | 0.000 | 0.001 | 0.000 | 0.000 | 0.000 | 0.000 | 0.002 | 58.5 | 0.34 |
| 0.0 | 0.000 | 0.365 | 0.000 | 0.000 | 0.004 | 0.002 | 0.000 | 0.000 | 0.001 | 0.013 | 148 | 0.88 |
| 0.2 | 0.000 | 0.587 | 0.000 | 0.001 | 0.005 | 0.003 | 0.000 | 0.001 | 0.003 | 0.028 | 286 | 1.75 |
| 0.4 | 0.001 | 0.812 | 0.000 | 0.002 | 0.003 | 0.004 | 0.001 | 0.002 | 0.005 | 0.053 | 492 | 3.01 |
| 0.6 | 0.001 | 1.133 | 0.000 | 0.003 | 0.004 | 0.010 | 0.001 | 0.003 | 0.007 | 0.092 | 812 | 4.85 |
| 0.8 | 0.001 | 1.272 | 0.000 | 0.005 | 0.007 | 0.018 | 0.000 | 0.003 | 0.008 | 0.168 | 1290 | 7.5 |
| 1.0 | 0.002 | 1.268 | 0.001 | 0.007 | 0.012 | 0.027 | 0.001 | 0.004 | 0.009 | 0.300 | 1870 | 10.7 |
| 1.2 | 0.002 | 1.146 | 0.002 | 0.007 | 0.015 | 0.028 | 0.001 | 0.005 | 0.010 | 0.419 | 2270 | 12.9 |
| 1.4 | 0.002 | 0.976 | 0.002 | 0.007 | 0.014 | 0.024 | 0.001 | 0.005 | 0.010 | 0.401 | 2270 | 13.1 |
| 1.6 | 0.002 | 0.876 | 0.001 | 0.009 | 0.013 | 0.022 | 0.002 | 0.007 | 0.013 | 0.294 | 2020 | 12.1 |
| 1.8 | 0.003 | 0.789 | 0.001 | 0.015 | 0.014 | 0.018 | 0.002 | 0.010 | 0.016 | 0.249 | 1990 | 12.2 |
| 2.0 | 0.002 | 0.701 | 0.002 | 0.027 | 0.018 | 0.013 | 0.002 | 0.010 | 0.018 | 0.326 | 2670 | 15.8 |
| 2.2 | 0.002 | 0.673 | 0.003 | 0.036 | 0.032 | 0.009 | 0.002 | 0.007 | 0.017 | 0.644 | 4140 | 23.5 |
| 2.4 | 0.002 | 0.676 | 0.004 | 0.034 | 0.045 | 0.008 | 0.002 | 0.007 | 0.017 | 1.121 | 5640 | 31.4 |
| 2.6 | 0.002 | 0.751 | 0.004 | 0.040 | 0.049 | 0.010 | 0.002 | 0.008 | 0.018 | 1.203 | 5880 | 32.7 |
| 2.8 | 0.002 | 0.850 | 0.004 | 0.048 | 0.061 | 0.010 | 0.003 | 0.008 | 0.020 | 0.798 | 4580 | 26 |
| 3.0 | 0.001 | 0.824 | 0.005 | 0.038 | 0.080 | 0.008 | 0.004 | 0.006 | 0.019 | 0.357 | 2740 | 16.2 |
| 3.2 | 0.001 | 0.667 | 0.007 | 0.020 | 0.079 | 0.004 | 0.004 | 0.004 | 0.016 | 0.136 | 1360 | 8.87 |
| 3.4 | 0.002 | 0.418 | 0.024 | 0.007 | 0.051 | 0.002 | 0.002 | 0.003 | 0.014 | 0.054 | 705 | 5.59 |
| 3.6 | 0.003 | 0.514 | 0.042 | 0.003 | 0.094 | 0.001 | 0.002 | 0.006 | 0.019 | 0.055 | 549 | 5.11 |
| 3.8 | 0.003 | 0.575 | 0.028 | 0.003 | 0.152 | 0.001 | 0.005 | 0.006 | 0.021 | 0.066 | 660 | 5.74 |
| 4.0 | 0.002 | 0.454 | 0.015 | 0.003 | 0.133 | 0.001 | 0.009 | 0.004 | 0.014 | 0.133 | 881 | 6.51 |
| 4.2 | 0.001 | 0.272 | 0.006 | 0.002 | 0.083 | 0.001 | 0.009 | 0.002 | 0.006 | 0.228 | 935 | 6.15 |
| 4.4 | 0.000 | 0.085 | 0.001 | 0.000 | 0.027 | 0.000 | 0.003 | 0.000 | 0.001 | 0.100 | 635 | 3.93 |
| 4.6 | 0.000 | 0.008 | 0.000 | 0.000 | 0.002 | 0.000 | 0.000 | 0.000 | 0.000 | 0.009 | 251 | 1.51 |
| 19.2 | 0.001 | 0.000 | 0.000 | 0.000 | 0.000 | 0.000 | 0.000 | 0.000 | 0.000 | 0.000 | 46.7 | 1.79 |
| 19.4 | 0.023 | 0.000 | 0.000 | 0.000 | 0.000 | 0.000 | 0.000 | 0.012 | 0.000 | 0.000 | 182 | 6.97 |
| 19.6 | 0.170 | 0.000 | 0.000 | 0.001 | 0.001 | 0.000 | 0.000 | 0.090 | 0.001 | 0.001 | 404 | 15.3 |
| 19.8 | 0.306 | 0.001 | 0.000 | 0.002 | 0.001 | 0.001 | 0.001 | 0.152 | 0.003 | 0.001 | 510 | 19.2 |
| 20.0 | 0.137 | 0.000 | 0.000 | 0.001 | 0.000 | 0.000 | 0.000 | 0.064 | 0.001 | 0.001 | 382 | 14.3 |
| 20.2 | 0.018 | 0.000 | 0.000 | 0.000 | 0.000 | 0.000 | 0.000 | 0.008 | 0.000 | 0.000 | 253 | 9.54 |
| 20.4 | 0.069 | 0.000 | 0.000 | 0.003 | 0.001 | 0.001 | 0.000 | 0.038 | 0.000 | 0.000 | 396 | 14.8 |
| 20.6 | 0.321 | 0.002 | 0.001 | 0.015 | 0.004 | 0.006 | 0.000 | 0.162 | 0.000 | 0.000 | 781 | 28.3 |
| 20.8 | 0.542 | 0.003 | 0.002 | 0.025 | 0.008 | 0.009 | 0.000 | 0.224 | 0.001 | 0.001 | 1140 | 38.9 |
| 21.0 | 0.671 | 0.002 | 0.002 | 0.028 | 0.010 | 0.011 | 0.000 | 0.153 | 0.002 | 0.001 | 1320 | 40.2 |
| 21.2 | 0.753 | 0.001 | 0.003 | 0.027 | 0.014 | 0.010 | 0.001 | 0.071 | 0.003 | 0.001 | 1370 | 36.8 |
| 21.4 | 0.851 | 0.001 | 0.006 | 0.020 | 0.027 | 0.007 | 0.001 | 0.041 | 0.004 | 0.001 | 1370 | 33.7 |
| 21.6 | 0.854 | 0.002 | 0.011 | 0.012 | 0.030 | 0.004 | 0.002 | 0.037 | 0.003 | 0.001 | 1230 | 29.2 |
| 21.8 | 0.549 | 0.001 | 0.013 | 0.005 | 0.016 | 0.002 | 0.002 | 0.026 | 0.002 | 0.000 | 870 | 20.7 |
| 22.0 | 0.182 | 0.000 | 0.006 | 0.001 | 0.003 | 0.000 | 0.001 | 0.008 | 0.001 | 0.000 | 447 | 10.8 |
| 22.2 | 0.023 | 0.000 | 0.001 | 0.000 | 0.000 | 0.000 | 0.000 | 0.001 | 0.000 | 0.000 | 187 | 5.49 |
| 22.4 | 0.007 | 0.000 | 0.000 | 0.000 | 0.000 | 0.000 | 0.000 | 0.013 | 0.000 | 0.000 | 196 | 9.42 |
| 22.6 | 0.056 | 0.001 | 0.000 | 0.001 | 0.001 | 0.000 | 0.000 | 0.125 | 0.000 | 0.000 | 477 | 25.1 |
| 22.8 | 0.156 | 0.002 | 0.001 | 0.003 | 0.003 | 0.001 | 0.000 | 0.355 | 0.000 | 0.000 | 912 | 48.3 |
| 23.0 | 0.236 | 0.003 | 0.002 | 0.004 | 0.004 | 0.001 | 0.000 | 0.545 | 0.000 | 0.000 | 1240 | 65.5 |
| 23.2 | 0.236 | 0.002 | 0.002 | 0.003 | 0.004 | 0.001 | 0.000 | 0.522 | 0.000 | 0.000 | 1230 | 64.8 |
| 23.4 | 0.154 | 0.001 | 0.001 | 0.002 | 0.002 | 0.000 | 0.000 | 0.344 | 0.000 | 0.000 | 897 | 47.4 |
| 23.6 | 0.056 | 0.000 | 0.000 | 0.000 | 0.000 | 0.000 | 0.000 | 0.133 | 0.000 | 0.000 | 472 | 25 |
| 23.8 | 0.006 | 0.000 | 0.000 | 0.000 | 0.000 | 0.000 | 0.000 | 0.015 | 0.000 | 0.000 | 167 | 8.85 |
| 32.8 | 0.000 | 0.000 | 0.000 | 0.009 | 0.000 | 0.000 | 0.000 | 0.000 | 0.000 | 0.000 | 299 | 4.22 |
| 33.0 | 0.005 | 0.002 | 0.000 | 0.280 | 0.000 | 0.000 | 0.000 | 0.000 | 0.000 | 0.000 | 976 | 13.8 |
| 33.2 | 0.026 | 0.008 | 0.000 | 1.440 | 0.000 | 0.001 | 0.000 | 0.000 | 0.000 | 0.000 | 1720 | 24.3 |
| 33.4 | 0.022 | 0.007 | 0.000 | 1.254 | 0.000 | 0.001 | 0.000 | 0.000 | 0.000 | 0.000 | 1640 | 23.2 |
| 33.6 | 0.003 | 0.001 | 0.000 | 0.185 | 0.000 | 0.000 | 0.000 | 0.000 | 0.000 | 0.000 | 845 | 11.9 |
| 33.8 | 0.000 | 0.000 | 0.000 | 0.005 | 0.000 | 0.000 | 0.000 | 0.000 | 0.000 | 0.000 | 236 | 3.32 |

The peaks at 1.5 keV are below. A peak's place in LAK is the energy that has the same share of the electrons above it.

| Phase | Binding energy (eV) | In LAK (eV) | Height (b/eV per atom) | Made of |
| --- | --- | --- | --- | --- |
| YbTiF7 | 1.3 ± <0.1 | 1.3 | 2320 | Yb f 92% |
| YbTiF7 | 2.5 ± <0.1 | 2.5 | 5970 | Yb f 97% |
| YbTiF7 | 4.1 ± <0.1 | 4.1 | 951 | Yb f 89% |
| YbTiF7 | 19.8 ± 0.3 | 20.1 | 510 | F s 59%, Yb p 39% |
| YbTiF7 | 21.3 ± 0.6 | 21.9 | 1380 | F s 87%, Yb p 10% |
| YbTiF7 | 23.1 ± 0.2 | 23.3 | 1280 | Yb p 75%, F s 25% |
| YbTiF7 | 33.3 ± 0.5 | 33.8 | 1810 | Ti p 98% |

### CoSb2F12, a competing phase

In r²SCAN+U, on a 6×6×4 mesh, the highest filled level is at -0.0623 eV. The settings and the last cycles are below, and then, as a sample of VASP's projections, those of the highest filled band of spin up at the first k-point. The atoms are 12 F, 1 Co, 2 Sb, in that order.

```
ENCUT = 500
ISMEAR = 0
SIGMA = 0.03
ISPIN = 2
LDAU = True
LDAUL = -1 2 -1
LDAUU = 0.0 3.7 0.0
METAGGA = R2SCAN
LORBIT = 1
RWIGS = 0.85 1.26 1.39

       N       E                     dE             d eps       ncg     rms          rms(c)
DAV:  25    -0.138308757140E+03   -0.28510E-04   -0.43030E-05 20256   0.143E-01    0.285E-02
DAV:  26    -0.138308769608E+03   -0.12468E-04   -0.19699E-05 18576   0.107E-01
   1 F= -.13830877E+03 E0= -.13830877E+03  d E =-.136936E-30  mag=     2.9999

band    67 # energy   -1.22572679 # occ.  1.00000000
ion      s     py     pz     px    dxy    dyz    dz2    dxz  x2-y2  fy3x2   fxyz   fyz2    fz3   fxz2   fzx2    fx3    tot
    1  0.000  0.000  0.000  0.000  0.000  0.000  0.000  0.000  0.000  0.000  0.000  0.000  0.000  0.000  0.000  0.000  0.001
    2  0.000  0.000  0.000  0.000  0.000  0.000  0.000  0.000  0.000  0.000  0.000  0.000  0.000  0.000  0.000  0.000  0.001
    3  0.000  0.002  0.001  0.000  0.000  0.000  0.000  0.000  0.000  0.000  0.000  0.000  0.000  0.000  0.000  0.000  0.003
    4  0.001  0.062  0.020  0.016  0.000  0.000  0.000  0.000  0.000  0.000  0.000  0.000  0.000  0.000  0.000  0.000  0.100
    5  0.001  0.062  0.020  0.016  0.000  0.000  0.000  0.000  0.000  0.000  0.000  0.000  0.000  0.000  0.000  0.000  0.100
    6  0.001  0.010  0.000  0.049  0.000  0.000  0.000  0.000  0.000  0.000  0.000  0.000  0.000  0.000  0.000  0.000  0.060
    7  0.001  0.010  0.000  0.049  0.000  0.000  0.000  0.000  0.000  0.000  0.000  0.000  0.000  0.000  0.000  0.000  0.060
    8  0.000  0.009  0.003  0.001  0.000  0.000  0.000  0.000  0.000  0.000  0.000  0.000  0.000  0.000  0.000  0.000  0.013
    9  0.000  0.009  0.003  0.001  0.000  0.000  0.000  0.000  0.000  0.000  0.000  0.000  0.000  0.000  0.000  0.000  0.013
   10  0.000  0.001  0.004  0.000  0.000  0.000  0.000  0.000  0.000  0.000  0.000  0.000  0.000  0.000  0.000  0.000  0.005
   11  0.000  0.001  0.004  0.000  0.000  0.000  0.000  0.000  0.000  0.000  0.000  0.000  0.000  0.000  0.000  0.000  0.005
   12  0.000  0.002  0.001  0.000  0.000  0.000  0.000  0.000  0.000  0.000  0.000  0.000  0.000  0.000  0.000  0.000  0.003
   13  0.000  0.000  0.000  0.000  0.234  0.239  0.026  0.000  0.059  0.000  0.000  0.000  0.000  0.000  0.000  0.000  0.558
   14  0.000  0.001  0.000  0.000  0.002  0.002  0.000  0.001  0.000  0.000  0.001  0.000  0.001  0.000  0.000  0.000  0.009
   15  0.000  0.001  0.000  0.000  0.002  0.002  0.000  0.001  0.000  0.000  0.001  0.000  0.001  0.000  0.000  0.000  0.009
tot    0.004  0.170  0.057  0.133  0.238  0.244  0.027  0.002  0.060  0.000  0.002  0.000  0.001  0.000  0.000  0.000  0.939
```

In LAK+U, on a 6×6×4 mesh, the highest filled level is at 0.1742 eV. The settings and the last cycles are below, and then, as a sample of VASP's projections, those of the highest filled band of spin up at the first k-point. The atoms are 12 F, 1 Co, 2 Sb, in that order.

```
ENCUT = 500
ISMEAR = 0
SIGMA = 0.03
ISPIN = 2
LDAU = True
LDAUL = -1 2 -1
LDAUU = 0.0 3.7 0.0
METAGGA = LAK
LORBIT = 1
RWIGS = 0.85 1.26 1.39

       N       E                     dE             d eps       ncg     rms          rms(c)
DAV:  25     0.868891560782E+01   -0.51526E-04   -0.10152E-04 26592   0.129E-01    0.477E-02
DAV:  26     0.868891380760E+01   -0.18002E-05   -0.13772E-05 17320   0.102E-01
   1 F= 0.86889138E+01 E0= 0.86889138E+01  d E =-.557593E-11  mag=     2.9999

band    67 # energy   -1.20831525 # occ.  1.00000000
ion      s     py     pz     px    dxy    dyz    dz2    dxz  x2-y2  fy3x2   fxyz   fyz2    fz3   fxz2   fzx2    fx3    tot
    1  0.000  0.000  0.000  0.000  0.000  0.000  0.000  0.000  0.000  0.000  0.000  0.000  0.000  0.000  0.000  0.000  0.000
    2  0.000  0.000  0.000  0.000  0.000  0.000  0.000  0.000  0.000  0.000  0.000  0.000  0.000  0.000  0.000  0.000  0.000
    3  0.000  0.002  0.000  0.000  0.000  0.000  0.000  0.000  0.000  0.000  0.000  0.000  0.000  0.000  0.000  0.000  0.002
    4  0.001  0.067  0.016  0.017  0.000  0.000  0.000  0.000  0.000  0.000  0.000  0.000  0.000  0.000  0.000  0.000  0.101
    5  0.001  0.067  0.016  0.017  0.000  0.000  0.000  0.000  0.000  0.000  0.000  0.000  0.000  0.000  0.000  0.000  0.101
    6  0.001  0.014  0.000  0.055  0.000  0.000  0.000  0.000  0.000  0.000  0.000  0.000  0.000  0.000  0.000  0.000  0.070
    7  0.001  0.014  0.000  0.055  0.000  0.000  0.000  0.000  0.000  0.000  0.000  0.000  0.000  0.000  0.000  0.000  0.070
    8  0.000  0.009  0.003  0.000  0.000  0.000  0.000  0.000  0.000  0.000  0.000  0.000  0.000  0.000  0.000  0.000  0.011
    9  0.000  0.009  0.003  0.000  0.000  0.000  0.000  0.000  0.000  0.000  0.000  0.000  0.000  0.000  0.000  0.000  0.011
   10  0.000  0.000  0.005  0.000  0.000  0.000  0.000  0.000  0.000  0.000  0.000  0.000  0.000  0.000  0.000  0.000  0.005
   11  0.000  0.000  0.005  0.000  0.000  0.000  0.000  0.000  0.000  0.000  0.000  0.000  0.000  0.000  0.000  0.000  0.005
   12  0.000  0.002  0.000  0.000  0.000  0.000  0.000  0.000  0.000  0.000  0.000  0.000  0.000  0.000  0.000  0.000  0.002
   13  0.000  0.000  0.000  0.000  0.236  0.210  0.000  0.002  0.089  0.000  0.000  0.000  0.000  0.000  0.000  0.000  0.537
   14  0.000  0.001  0.000  0.000  0.001  0.002  0.001  0.001  0.000  0.000  0.001  0.000  0.001  0.000  0.000  0.000  0.009
   15  0.000  0.001  0.000  0.000  0.001  0.002  0.001  0.001  0.000  0.000  0.001  0.000  0.001  0.000  0.000  0.000  0.009
tot    0.004  0.184  0.048  0.147  0.238  0.215  0.002  0.004  0.090  0.000  0.002  0.000  0.001  0.000  0.000  0.000  0.937
```

The filled states of r²SCAN+U, per eV and atom, summed from VASP's projections with a Gaussian of standard deviation 0.15 eV, and the two spectra in barns per eV and atom, are below. Rows with next to no filled states are left out.

| Binding energy (eV) | F s | F p | Co s | Co p | Co d | Sb s | Sb p | Sb d | Sb f | At 1.5 keV | At 6 keV |
| --- | --- | --- | --- | --- | --- | --- | --- | --- | --- | --- | --- |
| -0.4 | 0.000 | 0.000 | 0.000 | 0.000 | 0.003 | 0.000 | 0.000 | 0.000 | 0.000 | 19.9 | 0.0939 |
| -0.2 | 0.000 | 0.008 | 0.000 | 0.000 | 0.073 | 0.000 | 0.000 | 0.000 | 0.000 | 58.9 | 0.279 |
| 0.0 | 0.000 | 0.029 | 0.000 | 0.000 | 0.277 | 0.000 | 0.001 | 0.001 | 0.000 | 94.9 | 0.451 |
| 0.2 | 0.000 | 0.020 | 0.000 | 0.000 | 0.192 | 0.000 | 0.000 | 0.000 | 0.000 | 83.3 | 0.397 |
| 0.4 | 0.000 | 0.002 | 0.000 | 0.000 | 0.024 | 0.000 | 0.000 | 0.000 | 0.000 | 40.3 | 0.193 |
| 0.6 | 0.000 | 0.000 | 0.000 | 0.000 | 0.001 | 0.000 | 0.000 | 0.000 | 0.000 | 14.8 | 0.0756 |
| 0.8 | 0.000 | 0.004 | 0.000 | 0.000 | 0.005 | 0.000 | 0.000 | 0.000 | 0.000 | 22.8 | 0.131 |
| 1.0 | 0.000 | 0.049 | 0.000 | 0.000 | 0.069 | 0.000 | 0.000 | 0.001 | 0.000 | 58.9 | 0.344 |
| 1.2 | 0.001 | 0.134 | 0.000 | 0.000 | 0.184 | 0.000 | 0.001 | 0.002 | 0.001 | 104 | 0.61 |
| 1.4 | 0.001 | 0.166 | 0.000 | 0.000 | 0.153 | 0.000 | 0.001 | 0.002 | 0.002 | 152 | 0.911 |
| 1.6 | 0.001 | 0.632 | 0.000 | 0.000 | 0.190 | 0.000 | 0.001 | 0.005 | 0.009 | 216 | 1.37 |
| 1.8 | 0.001 | 1.387 | 0.000 | 0.000 | 0.142 | 0.001 | 0.002 | 0.009 | 0.019 | 274 | 1.85 |
| 2.0 | 0.002 | 1.381 | 0.000 | 0.000 | 0.076 | 0.001 | 0.003 | 0.012 | 0.020 | 283 | 2.08 |
| 2.2 | 0.002 | 1.020 | 0.000 | 0.000 | 0.047 | 0.001 | 0.003 | 0.015 | 0.016 | 262 | 2.13 |
| 2.4 | 0.002 | 0.849 | 0.000 | 0.000 | 0.042 | 0.001 | 0.004 | 0.017 | 0.013 | 260 | 2.32 |
| 2.6 | 0.003 | 0.985 | 0.000 | 0.001 | 0.057 | 0.001 | 0.006 | 0.024 | 0.014 | 292 | 2.79 |
| 2.8 | 0.004 | 1.210 | 0.001 | 0.002 | 0.050 | 0.001 | 0.009 | 0.032 | 0.015 | 329 | 3.29 |
| 3.0 | 0.004 | 1.138 | 0.001 | 0.002 | 0.041 | 0.001 | 0.010 | 0.034 | 0.013 | 338 | 3.51 |
| 3.2 | 0.004 | 0.945 | 0.001 | 0.002 | 0.040 | 0.001 | 0.010 | 0.033 | 0.010 | 321 | 3.47 |
| 3.4 | 0.004 | 0.824 | 0.001 | 0.002 | 0.045 | 0.001 | 0.012 | 0.031 | 0.008 | 293 | 3.31 |
| 3.6 | 0.004 | 0.703 | 0.001 | 0.003 | 0.043 | 0.001 | 0.014 | 0.025 | 0.007 | 260 | 3.09 |
| 3.8 | 0.005 | 0.625 | 0.002 | 0.005 | 0.038 | 0.001 | 0.017 | 0.019 | 0.005 | 230 | 2.88 |
| 4.0 | 0.006 | 0.582 | 0.003 | 0.006 | 0.034 | 0.001 | 0.019 | 0.016 | 0.005 | 201 | 2.63 |
| 4.2 | 0.005 | 0.474 | 0.003 | 0.004 | 0.028 | 0.000 | 0.015 | 0.012 | 0.004 | 169 | 2.21 |
| 4.4 | 0.004 | 0.383 | 0.002 | 0.003 | 0.040 | 0.001 | 0.010 | 0.008 | 0.003 | 139 | 1.73 |
| 4.6 | 0.003 | 0.281 | 0.001 | 0.002 | 0.068 | 0.001 | 0.009 | 0.005 | 0.003 | 115 | 1.35 |
| 4.8 | 0.002 | 0.202 | 0.001 | 0.001 | 0.078 | 0.001 | 0.009 | 0.003 | 0.002 | 96 | 1.19 |
| 5.0 | 0.002 | 0.129 | 0.000 | 0.001 | 0.048 | 0.001 | 0.008 | 0.002 | 0.001 | 91.2 | 1.61 |
| 5.2 | 0.005 | 0.171 | 0.000 | 0.002 | 0.013 | 0.004 | 0.032 | 0.001 | 0.002 | 128 | 3.19 |
| 5.4 | 0.015 | 0.466 | 0.001 | 0.006 | 0.010 | 0.010 | 0.098 | 0.003 | 0.005 | 200 | 5.46 |
| 5.6 | 0.019 | 0.643 | 0.001 | 0.010 | 0.018 | 0.011 | 0.132 | 0.004 | 0.007 | 242 | 6.63 |
| 5.8 | 0.012 | 0.439 | 0.003 | 0.006 | 0.026 | 0.008 | 0.087 | 0.004 | 0.005 | 222 | 5.92 |
| 6.0 | 0.007 | 0.308 | 0.009 | 0.002 | 0.043 | 0.006 | 0.054 | 0.004 | 0.003 | 177 | 4.5 |
| 6.2 | 0.005 | 0.270 | 0.012 | 0.001 | 0.051 | 0.003 | 0.044 | 0.004 | 0.003 | 129 | 3.12 |
| 6.4 | 0.002 | 0.108 | 0.005 | 0.000 | 0.022 | 0.001 | 0.017 | 0.002 | 0.001 | 73.2 | 1.72 |
| 6.6 | 0.000 | 0.012 | 0.001 | 0.000 | 0.002 | 0.000 | 0.002 | 0.000 | 0.000 | 27.4 | 0.631 |
| 8.2 | 0.001 | 0.004 | 0.000 | 0.000 | 0.000 | 0.004 | 0.000 | 0.000 | 0.000 | 41.6 | 2.1 |
| 8.4 | 0.011 | 0.066 | 0.000 | 0.001 | 0.001 | 0.055 | 0.001 | 0.000 | 0.000 | 121 | 6.08 |
| 8.6 | 0.038 | 0.228 | 0.002 | 0.003 | 0.007 | 0.189 | 0.004 | 0.000 | 0.000 | 199 | 10 |
| 8.8 | 0.031 | 0.196 | 0.003 | 0.002 | 0.007 | 0.160 | 0.004 | 0.000 | 0.000 | 187 | 9.41 |
| 9.0 | 0.007 | 0.045 | 0.001 | 0.000 | 0.002 | 0.036 | 0.001 | 0.000 | 0.000 | 101 | 5.08 |
| 9.2 | 0.000 | 0.003 | 0.000 | 0.000 | 0.000 | 0.002 | 0.000 | 0.000 | 0.000 | 31.4 | 1.58 |
| 21.6 | 0.001 | 0.000 | 0.000 | 0.000 | 0.000 | 0.000 | 0.000 | 0.000 | 0.000 | 115 | 2.27 |
| 21.8 | 0.063 | 0.000 | 0.000 | 0.000 | 0.000 | 0.000 | 0.001 | 0.007 | 0.000 | 471 | 9.32 |
| 22.0 | 0.602 | 0.003 | 0.000 | 0.000 | 0.000 | 0.000 | 0.011 | 0.064 | 0.002 | 1050 | 20.8 |
| 22.2 | 1.051 | 0.005 | 0.000 | 0.000 | 0.000 | 0.000 | 0.018 | 0.112 | 0.004 | 1290 | 25.5 |
| 22.4 | 0.341 | 0.002 | 0.000 | 0.000 | 0.000 | 0.000 | 0.006 | 0.036 | 0.001 | 870 | 17.2 |
| 22.6 | 0.022 | 0.000 | 0.000 | 0.000 | 0.000 | 0.000 | 0.000 | 0.002 | 0.000 | 379 | 7.68 |
| 22.8 | 0.059 | 0.001 | 0.000 | 0.000 | 0.000 | 0.002 | 0.002 | 0.000 | 0.001 | 307 | 6.74 |
| 23.0 | 0.367 | 0.005 | 0.000 | 0.000 | 0.000 | 0.012 | 0.014 | 0.002 | 0.007 | 566 | 12.7 |
| 23.2 | 0.557 | 0.007 | 0.000 | 0.000 | 0.000 | 0.015 | 0.021 | 0.003 | 0.010 | 906 | 20 |
| 23.4 | 0.757 | 0.005 | 0.000 | 0.002 | 0.002 | 0.005 | 0.025 | 0.008 | 0.010 | 1180 | 25.8 |
| 23.6 | 1.037 | 0.006 | 0.001 | 0.003 | 0.003 | 0.001 | 0.033 | 0.012 | 0.012 | 1180 | 25.6 |
| 23.8 | 0.401 | 0.002 | 0.001 | 0.001 | 0.001 | 0.001 | 0.013 | 0.005 | 0.004 | 827 | 18 |
| 24.0 | 0.115 | 0.001 | 0.000 | 0.000 | 0.000 | 0.006 | 0.002 | 0.001 | 0.000 | 528 | 11.9 |
| 24.2 | 0.376 | 0.004 | 0.000 | 0.001 | 0.001 | 0.030 | 0.002 | 0.000 | 0.000 | 511 | 12 |
| 24.4 | 0.419 | 0.005 | 0.001 | 0.001 | 0.001 | 0.033 | 0.003 | 0.000 | 0.000 | 484 | 11.4 |
| 24.6 | 0.134 | 0.001 | 0.001 | 0.000 | 0.000 | 0.010 | 0.001 | 0.000 | 0.000 | 293 | 6.93 |
| 24.8 | 0.013 | 0.000 | 0.000 | 0.000 | 0.000 | 0.001 | 0.000 | 0.000 | 0.000 | 105 | 2.49 |
| 28.8 | 0.000 | 0.000 | 0.000 | 0.000 | 0.000 | 0.000 | 0.000 | 0.027 | 0.000 | 1150 | 15.8 |
| 29.0 | 0.001 | 0.000 | 0.000 | 0.000 | 0.000 | 0.000 | 0.000 | 0.562 | 0.000 | 3320 | 45.8 |
| 29.2 | 0.002 | 0.002 | 0.000 | 0.000 | 0.000 | 0.000 | 0.000 | 1.995 | 0.000 | 5300 | 73.1 |
| 29.4 | 0.003 | 0.001 | 0.000 | 0.000 | 0.000 | 0.000 | 0.000 | 1.250 | 0.000 | 5130 | 70.9 |
| 29.6 | 0.023 | 0.004 | 0.000 | 0.000 | 0.000 | 0.000 | 0.000 | 0.523 | 0.000 | 4190 | 58 |
| 29.8 | 0.075 | 0.014 | 0.000 | 0.000 | 0.000 | 0.000 | 0.000 | 1.281 | 0.000 | 3810 | 53 |
| 30.0 | 0.042 | 0.007 | 0.000 | 0.000 | 0.000 | 0.000 | 0.000 | 0.708 | 0.000 | 2770 | 38.5 |
| 30.2 | 0.004 | 0.001 | 0.000 | 0.000 | 0.000 | 0.000 | 0.000 | 0.066 | 0.000 | 1190 | 16.6 |
| 30.4 | 0.000 | 0.000 | 0.000 | 0.000 | 0.000 | 0.000 | 0.000 | 0.001 | 0.000 | 282 | 3.93 |

The peaks at 1.5 keV are below. A peak's place in LAK is the energy that has the same share of the electrons above it.

| Phase | Binding energy (eV) | In LAK (eV) | Height (b/eV per atom) | Made of |
| --- | --- | --- | --- | --- |
| CoSb2F12 | 0.1 ± <0.1 | 0.1 | 96 | Co d 94% |
| CoSb2F12 | 1.9 ± 0.2 | 2.1 | 285 | F p 62%, Co d 20%, Sb d 15% |
| CoSb2F12 | 3.0 ± 0.2 | 3.2 | 338 | F p 47%, Sb d 40% |
| CoSb2F12 | 5.6 ± 0.2 | 5.8 | 242 | Sb p 43%, F p 31% |
| CoSb2F12 | 8.7 ± 0.1 | 8.8 | 207 | Sb s 64%, F s 20%, F p 12% |
| CoSb2F12 | 22.2 ± 0.8 | 23.0 | 1290 | F s 77%, Sb d 22% |
| CoSb2F12 | 23.5 ± 0.8 | 24.3 | 1240 | F s 95% |
| CoSb2F12 | 24.3 ± 0.8 | 25.1 | 519 | F s 94% |
| CoSb2F12 | 29.3 ± 0.5 | 29.8 | 5480 | Sb d 100% |

### CoAu2F8, a competing phase

In r²SCAN+U, on a 5×5×3 mesh, the highest filled level is at 0.6629 eV. The settings and the last cycles are below, and then, as a sample of VASP's projections, those of the highest filled band of spin up at the first k-point. The atoms are 16 F, 2 Co, 4 Au, in that order.

```
ENCUT = 500
ISMEAR = 0
SIGMA = 0.03
ISPIN = 2
LDAU = True
LDAUL = -1 2 -1
LDAUU = 0.0 3.7 0.0
METAGGA = R2SCAN
LORBIT = 1
RWIGS = 0.85 1.26 1.36

       N       E                     dE             d eps       ncg     rms          rms(c)
DAV:  44    -0.308415949699E+03    0.60196E-04   -0.19524E-05  8080   0.163E-01    0.274E-02
DAV:  45    -0.308415962557E+03   -0.12857E-04   -0.53589E-06  7504   0.424E-02
   1 F= -.30841596E+03 E0= -.30841596E+03  d E =-.752225E-85  mag=     6.0002

band   114 # energy    0.09495183 # occ.  1.00000000
ion      s     py     pz     px    dxy    dyz    dz2    dxz  x2-y2  fy3x2   fxyz   fyz2    fz3   fxz2   fzx2    fx3    tot
    1  0.000  0.000  0.013  0.003  0.000  0.000  0.000  0.000  0.000  0.000  0.000  0.000  0.000  0.000  0.000  0.000  0.016
    2  0.000  0.000  0.013  0.003  0.000  0.000  0.000  0.000  0.000  0.000  0.000  0.000  0.000  0.000  0.000  0.000  0.016
    3  0.000  0.000  0.013  0.003  0.000  0.000  0.000  0.000  0.000  0.000  0.000  0.000  0.000  0.000  0.000  0.000  0.016
    4  0.000  0.000  0.013  0.003  0.000  0.000  0.000  0.000  0.000  0.000  0.000  0.000  0.000  0.000  0.000  0.000  0.016
    5  0.000  0.003  0.004  0.006  0.000  0.000  0.000  0.000  0.000  0.000  0.000  0.000  0.000  0.000  0.000  0.000  0.012
    6  0.000  0.003  0.004  0.006  0.000  0.000  0.000  0.000  0.000  0.000  0.000  0.000  0.000  0.000  0.000  0.000  0.012
    7  0.001  0.048  0.000  0.003  0.000  0.000  0.000  0.000  0.000  0.000  0.000  0.000  0.000  0.000  0.000  0.000  0.051
    8  0.001  0.048  0.000  0.003  0.000  0.000  0.000  0.000  0.000  0.000  0.000  0.000  0.000  0.000  0.000  0.000  0.051
    9  0.001  0.048  0.000  0.003  0.000  0.000  0.000  0.000  0.000  0.000  0.000  0.000  0.000  0.000  0.000  0.000  0.051
   10  0.001  0.048  0.000  0.003  0.000  0.000  0.000  0.000  0.000  0.000  0.000  0.000  0.000  0.000  0.000  0.000  0.051
   11  0.000  0.019  0.000  0.001  0.000  0.000  0.000  0.000  0.000  0.000  0.000  0.000  0.000  0.000  0.000  0.000  0.021
   12  0.000  0.019  0.000  0.001  0.000  0.000  0.000  0.000  0.000  0.000  0.000  0.000  0.000  0.000  0.000  0.000  0.021
   13  0.000  0.019  0.000  0.001  0.000  0.000  0.000  0.000  0.000  0.000  0.000  0.000  0.000  0.000  0.000  0.000  0.021
   14  0.000  0.019  0.000  0.001  0.000  0.000  0.000  0.000  0.000  0.000  0.000  0.000  0.000  0.000  0.000  0.000  0.021
   15  0.000  0.003  0.004  0.006  0.000  0.000  0.000  0.000  0.000  0.000  0.000  0.000  0.000  0.000  0.000  0.000  0.012
   16  0.000  0.003  0.004  0.006  0.000  0.000  0.000  0.000  0.000  0.000  0.000  0.000  0.000  0.000  0.000  0.000  0.012
   17  0.000  0.000  0.000  0.000  0.072  0.008  0.035  0.009  0.010  0.000  0.000  0.000  0.000  0.000  0.000  0.000  0.134
   18  0.000  0.000  0.000  0.000  0.072  0.008  0.035  0.009  0.010  0.000  0.000  0.000  0.000  0.000  0.000  0.000  0.134
   19  0.001  0.000  0.000  0.000  0.044  0.011  0.003  0.001  0.001  0.000  0.000  0.000  0.000  0.000  0.000  0.000  0.062
   20  0.001  0.000  0.000  0.000  0.044  0.011  0.003  0.001  0.001  0.000  0.000  0.000  0.000  0.000  0.000  0.000  0.062
   21  0.001  0.000  0.000  0.000  0.044  0.011  0.003  0.001  0.001  0.000  0.000  0.000  0.000  0.000  0.000  0.000  0.062
   22  0.001  0.000  0.000  0.000  0.044  0.011  0.003  0.001  0.001  0.000  0.000  0.000  0.000  0.000  0.000  0.000  0.062
tot    0.005  0.281  0.068  0.051  0.321  0.060  0.083  0.021  0.025  0.000  0.000  0.000  0.000  0.000  0.000  0.000  0.915
```

In LAK+U, on a 5×5×3 mesh, the highest filled level is at 0.8852 eV. The settings and the last cycles are below, and then, as a sample of VASP's projections, those of the highest filled band of spin up at the first k-point. The atoms are 16 F, 2 Co, 4 Au, in that order.

```
ENCUT = 500
ISMEAR = 0
SIGMA = 0.03
ISPIN = 2
LDAU = True
LDAUL = -1 2 -1
LDAUU = 0.0 3.7 0.0
METAGGA = LAK
LORBIT = 1
RWIGS = 0.85 1.26 1.36

       N       E                     dE             d eps       ncg     rms          rms(c)
DAV:  62     0.178983522726E+03   -0.67727E-04   -0.24450E-05  8256   0.184E-01    0.374E-02
DAV:  63     0.178983537771E+03    0.15045E-04   -0.14756E-05  7616   0.106E-01
   1 F= 0.17898354E+03 E0= 0.17898354E+03  d E =-.118511E-22  mag=     6.0002

band   114 # energy    0.09982181 # occ.  1.00000000
ion      s     py     pz     px    dxy    dyz    dz2    dxz  x2-y2  fy3x2   fxyz   fyz2    fz3   fxz2   fzx2    fx3    tot
    1  0.000  0.000  0.014  0.002  0.000  0.000  0.000  0.000  0.000  0.000  0.000  0.000  0.000  0.000  0.000  0.000  0.016
    2  0.000  0.000  0.014  0.002  0.000  0.000  0.000  0.000  0.000  0.000  0.000  0.000  0.000  0.000  0.000  0.000  0.016
    3  0.000  0.000  0.014  0.002  0.000  0.000  0.000  0.000  0.000  0.000  0.000  0.000  0.000  0.000  0.000  0.000  0.016
    4  0.000  0.000  0.014  0.002  0.000  0.000  0.000  0.000  0.000  0.000  0.000  0.000  0.000  0.000  0.000  0.000  0.016
    5  0.000  0.003  0.003  0.006  0.000  0.000  0.000  0.000  0.000  0.000  0.000  0.000  0.000  0.000  0.000  0.000  0.012
    6  0.000  0.003  0.003  0.006  0.000  0.000  0.000  0.000  0.000  0.000  0.000  0.000  0.000  0.000  0.000  0.000  0.012
    7  0.001  0.048  0.000  0.003  0.000  0.000  0.000  0.000  0.000  0.000  0.000  0.000  0.000  0.000  0.000  0.000  0.052
    8  0.001  0.048  0.000  0.003  0.000  0.000  0.000  0.000  0.000  0.000  0.000  0.000  0.000  0.000  0.000  0.000  0.052
    9  0.001  0.048  0.000  0.003  0.000  0.000  0.000  0.000  0.000  0.000  0.000  0.000  0.000  0.000  0.000  0.000  0.052
   10  0.001  0.048  0.000  0.003  0.000  0.000  0.000  0.000  0.000  0.000  0.000  0.000  0.000  0.000  0.000  0.000  0.052
   11  0.000  0.019  0.000  0.001  0.000  0.000  0.000  0.000  0.000  0.000  0.000  0.000  0.000  0.000  0.000  0.000  0.020
   12  0.000  0.019  0.000  0.001  0.000  0.000  0.000  0.000  0.000  0.000  0.000  0.000  0.000  0.000  0.000  0.000  0.020
   13  0.000  0.019  0.000  0.001  0.000  0.000  0.000  0.000  0.000  0.000  0.000  0.000  0.000  0.000  0.000  0.000  0.020
   14  0.000  0.019  0.000  0.001  0.000  0.000  0.000  0.000  0.000  0.000  0.000  0.000  0.000  0.000  0.000  0.000  0.020
   15  0.000  0.003  0.003  0.006  0.000  0.000  0.000  0.000  0.000  0.000  0.000  0.000  0.000  0.000  0.000  0.000  0.012
   16  0.000  0.003  0.003  0.006  0.000  0.000  0.000  0.000  0.000  0.000  0.000  0.000  0.000  0.000  0.000  0.000  0.012
   17  0.000  0.000  0.000  0.000  0.077  0.011  0.034  0.005  0.010  0.000  0.000  0.000  0.000  0.000  0.000  0.000  0.136
   18  0.000  0.000  0.000  0.000  0.077  0.011  0.034  0.005  0.010  0.000  0.000  0.000  0.000  0.000  0.000  0.000  0.136
   19  0.001  0.000  0.000  0.000  0.045  0.010  0.002  0.001  0.001  0.000  0.000  0.000  0.000  0.000  0.000  0.000  0.060
   20  0.001  0.000  0.000  0.000  0.045  0.010  0.002  0.001  0.001  0.000  0.000  0.000  0.000  0.000  0.000  0.000  0.060
   21  0.001  0.000  0.000  0.000  0.045  0.010  0.002  0.001  0.001  0.000  0.000  0.000  0.000  0.000  0.000  0.000  0.060
   22  0.001  0.000  0.000  0.000  0.045  0.010  0.002  0.001  0.001  0.000  0.000  0.000  0.000  0.000  0.000  0.000  0.060
tot    0.005  0.285  0.067  0.050  0.332  0.063  0.077  0.012  0.023  0.000  0.000  0.000  0.000  0.001  0.000  0.000  0.915
```

The filled states of r²SCAN+U, per eV and atom, summed from VASP's projections with a Gaussian of standard deviation 0.15 eV, and the two spectra in barns per eV and atom, are below. Rows with next to no filled states are left out.

| Binding energy (eV) | F s | F p | Co s | Co p | Co d | Au s | Au p | Au d | Au f | At 1.5 keV | At 6 keV |
| --- | --- | --- | --- | --- | --- | --- | --- | --- | --- | --- | --- |
| -0.4 | 0.000 | 0.000 | 0.000 | 0.000 | 0.002 | 0.000 | 0.000 | 0.000 | 0.000 | 20.7 | 0.234 |
| -0.2 | 0.000 | 0.007 | 0.000 | 0.000 | 0.051 | 0.000 | 0.000 | 0.002 | 0.000 | 71.3 | 0.827 |
| 0.0 | 0.000 | 0.038 | 0.000 | 0.000 | 0.265 | 0.001 | 0.001 | 0.013 | 0.000 | 144 | 1.86 |
| 0.2 | 0.000 | 0.048 | 0.000 | 0.000 | 0.310 | 0.001 | 0.001 | 0.018 | 0.000 | 202 | 3.54 |
| 0.4 | 0.000 | 0.059 | 0.000 | 0.000 | 0.108 | 0.002 | 0.000 | 0.038 | 0.000 | 286 | 7.57 |
| 0.6 | 0.001 | 0.157 | 0.000 | 0.000 | 0.069 | 0.005 | 0.001 | 0.125 | 0.000 | 499 | 16.1 |
| 0.8 | 0.001 | 0.276 | 0.000 | 0.001 | 0.067 | 0.011 | 0.001 | 0.263 | 0.001 | 853 | 29 |
| 1.0 | 0.001 | 0.429 | 0.001 | 0.001 | 0.071 | 0.013 | 0.001 | 0.429 | 0.001 | 1260 | 43.2 |
| 1.2 | 0.001 | 0.563 | 0.001 | 0.001 | 0.096 | 0.011 | 0.002 | 0.569 | 0.001 | 1550 | 53.4 |
| 1.4 | 0.002 | 0.549 | 0.001 | 0.001 | 0.110 | 0.011 | 0.002 | 0.588 | 0.001 | 1610 | 55.1 |
| 1.6 | 0.002 | 0.392 | 0.001 | 0.001 | 0.161 | 0.018 | 0.002 | 0.445 | 0.001 | 1480 | 50.3 |
| 1.8 | 0.002 | 0.270 | 0.000 | 0.001 | 0.212 | 0.031 | 0.002 | 0.409 | 0.001 | 1310 | 44.6 |
| 2.0 | 0.002 | 0.216 | 0.000 | 0.001 | 0.200 | 0.030 | 0.002 | 0.404 | 0.001 | 1100 | 37 |
| 2.2 | 0.001 | 0.173 | 0.000 | 0.001 | 0.144 | 0.012 | 0.002 | 0.206 | 0.001 | 780 | 25.5 |
| 2.4 | 0.001 | 0.357 | 0.000 | 0.001 | 0.083 | 0.005 | 0.001 | 0.104 | 0.003 | 512 | 15.5 |
| 2.6 | 0.001 | 0.629 | 0.001 | 0.002 | 0.071 | 0.003 | 0.002 | 0.081 | 0.005 | 394 | 10.6 |
| 2.8 | 0.001 | 0.713 | 0.001 | 0.002 | 0.078 | 0.002 | 0.003 | 0.072 | 0.006 | 370 | 9.27 |
| 3.0 | 0.002 | 0.875 | 0.001 | 0.003 | 0.052 | 0.003 | 0.006 | 0.074 | 0.008 | 381 | 9.47 |
| 3.2 | 0.003 | 0.870 | 0.001 | 0.003 | 0.043 | 0.003 | 0.007 | 0.086 | 0.009 | 397 | 10.2 |
| 3.4 | 0.003 | 0.724 | 0.002 | 0.004 | 0.048 | 0.003 | 0.007 | 0.092 | 0.008 | 407 | 11 |
| 3.6 | 0.004 | 0.640 | 0.002 | 0.005 | 0.049 | 0.003 | 0.009 | 0.094 | 0.008 | 417 | 11.8 |
| 3.8 | 0.004 | 0.602 | 0.003 | 0.005 | 0.053 | 0.003 | 0.014 | 0.102 | 0.007 | 447 | 13.2 |
| 4.0 | 0.004 | 0.551 | 0.002 | 0.004 | 0.052 | 0.003 | 0.020 | 0.121 | 0.006 | 508 | 15.7 |
| 4.2 | 0.004 | 0.597 | 0.003 | 0.005 | 0.059 | 0.003 | 0.027 | 0.159 | 0.007 | 592 | 18.9 |
| 4.4 | 0.004 | 0.615 | 0.003 | 0.005 | 0.067 | 0.003 | 0.028 | 0.186 | 0.007 | 668 | 21.6 |
| 4.6 | 0.004 | 0.558 | 0.003 | 0.005 | 0.076 | 0.003 | 0.023 | 0.198 | 0.005 | 725 | 23.6 |
| 4.8 | 0.004 | 0.543 | 0.002 | 0.004 | 0.075 | 0.003 | 0.019 | 0.235 | 0.004 | 759 | 24.9 |
| 5.0 | 0.003 | 0.498 | 0.002 | 0.005 | 0.062 | 0.003 | 0.016 | 0.238 | 0.003 | 728 | 24 |
| 5.2 | 0.002 | 0.382 | 0.002 | 0.005 | 0.041 | 0.002 | 0.012 | 0.185 | 0.002 | 630 | 20.8 |
| 5.4 | 0.002 | 0.313 | 0.003 | 0.004 | 0.045 | 0.002 | 0.010 | 0.138 | 0.003 | 548 | 18.1 |
| 5.6 | 0.003 | 0.296 | 0.004 | 0.003 | 0.057 | 0.003 | 0.008 | 0.149 | 0.002 | 550 | 18.2 |
| 5.8 | 0.002 | 0.297 | 0.004 | 0.003 | 0.046 | 0.003 | 0.005 | 0.205 | 0.001 | 590 | 19.8 |
| 6.0 | 0.002 | 0.260 | 0.003 | 0.003 | 0.033 | 0.003 | 0.003 | 0.206 | 0.001 | 571 | 19.4 |
| 6.2 | 0.002 | 0.204 | 0.003 | 0.002 | 0.029 | 0.008 | 0.002 | 0.137 | 0.000 | 495 | 17 |
| 6.4 | 0.007 | 0.262 | 0.003 | 0.004 | 0.017 | 0.031 | 0.001 | 0.112 | 0.000 | 449 | 15.7 |
| 6.6 | 0.010 | 0.340 | 0.004 | 0.005 | 0.015 | 0.045 | 0.001 | 0.132 | 0.000 | 447 | 15.8 |
| 6.8 | 0.007 | 0.262 | 0.005 | 0.003 | 0.026 | 0.030 | 0.001 | 0.112 | 0.000 | 460 | 16.1 |
| 7.0 | 0.007 | 0.245 | 0.004 | 0.002 | 0.027 | 0.014 | 0.001 | 0.152 | 0.000 | 495 | 17.1 |
| 7.2 | 0.006 | 0.249 | 0.004 | 0.003 | 0.020 | 0.006 | 0.001 | 0.184 | 0.000 | 513 | 17.6 |
| 7.4 | 0.005 | 0.230 | 0.006 | 0.003 | 0.016 | 0.007 | 0.000 | 0.162 | 0.000 | 445 | 15.3 |
| 7.6 | 0.002 | 0.139 | 0.005 | 0.001 | 0.010 | 0.005 | 0.000 | 0.091 | 0.000 | 293 | 10.1 |
| 7.8 | 0.001 | 0.038 | 0.002 | 0.000 | 0.003 | 0.001 | 0.000 | 0.024 | 0.000 | 136 | 4.68 |
| 8.0 | 0.000 | 0.003 | 0.000 | 0.000 | 0.000 | 0.000 | 0.000 | 0.002 | 0.000 | 41.5 | 1.43 |
| 22.4 | 0.002 | 0.000 | 0.000 | 0.000 | 0.000 | 0.000 | 0.000 | 0.000 | 0.000 | 74.9 | 1.67 |
| 22.6 | 0.062 | 0.000 | 0.000 | 0.000 | 0.000 | 0.000 | 0.001 | 0.001 | 0.000 | 288 | 6.43 |
| 22.8 | 0.455 | 0.002 | 0.000 | 0.000 | 0.000 | 0.002 | 0.007 | 0.007 | 0.003 | 631 | 14.1 |
| 23.0 | 0.717 | 0.004 | 0.000 | 0.000 | 0.000 | 0.003 | 0.011 | 0.012 | 0.005 | 860 | 19.2 |
| 23.2 | 0.370 | 0.002 | 0.000 | 0.000 | 0.001 | 0.001 | 0.006 | 0.005 | 0.003 | 997 | 22.1 |
| 23.4 | 0.774 | 0.002 | 0.000 | 0.002 | 0.003 | 0.001 | 0.010 | 0.007 | 0.005 | 1370 | 30.3 |
| 23.6 | 1.432 | 0.004 | 0.001 | 0.005 | 0.006 | 0.006 | 0.013 | 0.022 | 0.005 | 1780 | 39.4 |
| 23.8 | 1.246 | 0.004 | 0.003 | 0.005 | 0.004 | 0.012 | 0.006 | 0.023 | 0.002 | 1690 | 37.5 |
| 24.0 | 0.666 | 0.002 | 0.004 | 0.002 | 0.001 | 0.010 | 0.002 | 0.011 | 0.001 | 1130 | 25.1 |
| 24.2 | 0.202 | 0.001 | 0.002 | 0.000 | 0.000 | 0.004 | 0.001 | 0.003 | 0.000 | 527 | 11.8 |
| 24.4 | 0.023 | 0.000 | 0.000 | 0.000 | 0.000 | 0.000 | 0.000 | 0.000 | 0.000 | 168 | 3.76 |
| 24.6 | 0.001 | 0.000 | 0.000 | 0.000 | 0.000 | 0.000 | 0.000 | 0.000 | 0.000 | 34.8 | 0.781 |

The peaks at 1.5 keV are below. A peak's place in LAK is the energy that has the same share of the electrons above it.

| Phase | Binding energy (eV) | In LAK (eV) | Height (b/eV per atom) | Made of |
| --- | --- | --- | --- | --- |
| CoAu2F8 | 1.3 ± 0.2 | 1.5 | 1610 | Au d 91% |
| CoAu2F8 | 4.8 ± 0.2 | 5.0 | 759 | Au d 80%, F p 10% |
| CoAu2F8 | 23.7 ± 0.8 | 24.5 | 1820 | F s 96% |

### TiCoF6, a competing phase

In r²SCAN, on a 10×9×8 mesh, the Fermi level is at 2.6838 eV. The settings and the last cycles are below, and then, as a sample of VASP's projections, those of the highest filled band of spin up at the first k-point. The atoms are 6 F, 1 Ti, 1 Co, in that order.

```
ENCUT = 500
ISMEAR = 0
SIGMA = 0.1
ISPIN = 2
METAGGA = R2SCAN
LORBIT = 1
RWIGS = 0.85 1.45 1.26

       N       E                     dE             d eps       ncg     rms          rms(c)
DAV:  16    -0.730320302132E+02   -0.11982E-03   -0.32265E-04124575   0.429E-01    0.324E-02
DAV:  17    -0.730320246374E+02    0.55759E-05   -0.31612E-05 57413   0.123E-01
   1 F= -.73032025E+02 E0= -.73009470E+02  d E =-.451090E-01  mag=     2.9993

band    37 # energy    0.34254685 # occ.  1.00000000
ion      s     py     pz     px    dxy    dyz    dz2    dxz  x2-y2  fy3x2   fxyz   fyz2    fz3   fxz2   fzx2    fx3    tot
    1  0.000  0.001  0.003  0.004  0.000  0.000  0.000  0.000  0.000  0.000  0.000  0.000  0.000  0.000  0.000  0.000  0.009
    2  0.000  0.005  0.003  0.000  0.000  0.000  0.000  0.000  0.000  0.000  0.000  0.000  0.000  0.000  0.000  0.000  0.009
    3  0.000  0.002  0.003  0.003  0.000  0.000  0.000  0.000  0.000  0.000  0.000  0.000  0.000  0.000  0.000  0.000  0.009
    4  0.000  0.005  0.003  0.000  0.000  0.000  0.000  0.000  0.000  0.000  0.000  0.000  0.000  0.000  0.000  0.000  0.009
    5  0.000  0.001  0.003  0.004  0.000  0.000  0.000  0.000  0.000  0.000  0.000  0.000  0.000  0.000  0.000  0.000  0.009
    6  0.000  0.002  0.003  0.003  0.000  0.000  0.000  0.000  0.000  0.000  0.000  0.000  0.000  0.000  0.000  0.000  0.009
    7  0.001  0.000  0.000  0.000  0.000  0.000  0.026  0.000  0.000  0.000  0.000  0.000  0.000  0.000  0.000  0.000  0.027
    8  0.001  0.000  0.000  0.000  0.000  0.000  0.876  0.000  0.000  0.000  0.000  0.000  0.000  0.000  0.000  0.000  0.876
tot    0.001  0.015  0.020  0.015  0.000  0.000  0.903  0.000  0.000  0.000  0.000  0.000  0.000  0.000  0.000  0.000  0.955
```

In LAK, on a 10×9×8 mesh, the Fermi level is at 2.9667 eV. The settings and the last cycles are below, and then, as a sample of VASP's projections, those of the highest filled band of spin up at the first k-point. The atoms are 6 F, 1 Ti, 1 Co, in that order.

```
ENCUT = 500
ISMEAR = 0
SIGMA = 0.1
ISPIN = 2
METAGGA = LAK
LORBIT = 1
RWIGS = 0.85 1.45 1.26

       N       E                     dE             d eps       ncg     rms          rms(c)
DAV:  19    -0.331256232724E+02   -0.79476E-05   -0.24567E-04 71234   0.395E-01    0.139E-02
DAV:  20    -0.331256196118E+02    0.36606E-05   -0.28840E-05 62155   0.644E-02
   1 F= -.33125620E+02 E0= -.33103329E+02  d E =-.445807E-01  mag=     3.0000

band    37 # energy    0.19857193 # occ.  1.00000000
ion      s     py     pz     px    dxy    dyz    dz2    dxz  x2-y2  fy3x2   fxyz   fyz2    fz3   fxz2   fzx2    fx3    tot
    1  0.000  0.001  0.004  0.005  0.000  0.000  0.000  0.000  0.000  0.000  0.000  0.000  0.000  0.000  0.000  0.000  0.009
    2  0.000  0.005  0.004  0.000  0.000  0.000  0.000  0.000  0.000  0.000  0.000  0.000  0.000  0.000  0.000  0.000  0.009
    3  0.000  0.002  0.004  0.003  0.000  0.000  0.000  0.000  0.000  0.000  0.000  0.000  0.000  0.000  0.000  0.000  0.009
    4  0.000  0.005  0.004  0.000  0.000  0.000  0.000  0.000  0.000  0.000  0.000  0.000  0.000  0.000  0.000  0.000  0.009
    5  0.000  0.001  0.004  0.005  0.000  0.000  0.000  0.000  0.000  0.000  0.000  0.000  0.000  0.000  0.000  0.000  0.009
    6  0.000  0.002  0.004  0.003  0.000  0.000  0.000  0.000  0.000  0.000  0.000  0.000  0.000  0.000  0.000  0.000  0.009
    7  0.001  0.000  0.000  0.000  0.000  0.000  0.023  0.000  0.000  0.000  0.000  0.000  0.000  0.000  0.000  0.000  0.023
    8  0.001  0.000  0.000  0.000  0.000  0.000  0.877  0.000  0.000  0.000  0.000  0.000  0.000  0.000  0.000  0.000  0.878
tot    0.001  0.016  0.022  0.016  0.000  0.000  0.901  0.000  0.000  0.000  0.000  0.000  0.000  0.000  0.000  0.000  0.956
```

The filled states of r²SCAN, per eV and atom, summed from VASP's projections with a Gaussian of standard deviation 0.15 eV, and the two spectra in barns per eV and atom, are below. Rows with next to no filled states are left out.

| Binding energy (eV) | F s | F p | Ti s | Ti p | Ti d | Ti f | Co s | Co p | Co d | Co f | At 1.5 keV | At 6 keV |
| --- | --- | --- | --- | --- | --- | --- | --- | --- | --- | --- | --- | --- |
| -0.4 | 0.000 | 0.000 | 0.000 | 0.000 | 0.000 | 0.000 | 0.000 | 0.000 | 0.007 | 0.000 | 23 | 0.0965 |
| -0.2 | 0.000 | 0.005 | 0.000 | 0.000 | 0.004 | 0.000 | 0.000 | 0.000 | 0.098 | 0.000 | 60.5 | 0.254 |
| 0.0 | 0.000 | 0.012 | 0.000 | 0.000 | 0.013 | 0.000 | 0.000 | 0.000 | 0.267 | 0.000 | 90.6 | 0.38 |
| 0.2 | 0.000 | 0.006 | 0.000 | 0.000 | 0.009 | 0.000 | 0.000 | 0.000 | 0.152 | 0.000 | 87.7 | 0.367 |
| 0.4 | 0.000 | 0.004 | 0.000 | 0.000 | 0.003 | 0.000 | 0.000 | 0.000 | 0.080 | 0.000 | 84 | 0.35 |
| 0.6 | 0.000 | 0.016 | 0.000 | 0.000 | 0.007 | 0.000 | 0.000 | 0.000 | 0.260 | 0.000 | 94.7 | 0.393 |
| 0.8 | 0.000 | 0.011 | 0.000 | 0.000 | 0.006 | 0.000 | 0.000 | 0.000 | 0.192 | 0.000 | 79.3 | 0.329 |
| 1.0 | 0.000 | 0.001 | 0.000 | 0.000 | 0.001 | 0.000 | 0.000 | 0.000 | 0.026 | 0.000 | 38.4 | 0.159 |
| 1.2 | 0.000 | 0.000 | 0.000 | 0.000 | 0.000 | 0.000 | 0.000 | 0.000 | 0.001 | 0.000 | 10.4 | 0.0433 |
| 1.6 | 0.000 | 0.000 | 0.000 | 0.000 | 0.000 | 0.000 | 0.000 | 0.000 | 0.001 | 0.000 | 18.3 | 0.0882 |
| 1.8 | 0.000 | 0.013 | 0.000 | 0.001 | 0.000 | 0.000 | 0.000 | 0.000 | 0.040 | 0.000 | 72.1 | 0.346 |
| 2.0 | 0.002 | 0.087 | 0.001 | 0.003 | 0.004 | 0.002 | 0.000 | 0.000 | 0.300 | 0.000 | 166 | 0.789 |
| 2.2 | 0.004 | 0.143 | 0.002 | 0.004 | 0.013 | 0.003 | 0.000 | 0.000 | 0.575 | 0.000 | 224 | 1.07 |
| 2.4 | 0.003 | 0.078 | 0.001 | 0.002 | 0.016 | 0.001 | 0.000 | 0.000 | 0.352 | 0.000 | 191 | 0.901 |
| 2.6 | 0.001 | 0.023 | 0.000 | 0.000 | 0.008 | 0.000 | 0.000 | 0.000 | 0.110 | 0.000 | 133 | 0.618 |
| 2.8 | 0.000 | 0.030 | 0.000 | 0.001 | 0.002 | 0.001 | 0.000 | 0.000 | 0.172 | 0.000 | 140 | 0.625 |
| 3.0 | 0.000 | 0.076 | 0.001 | 0.002 | 0.005 | 0.002 | 0.000 | 0.000 | 0.483 | 0.000 | 174 | 0.759 |
| 3.2 | 0.000 | 0.044 | 0.000 | 0.001 | 0.004 | 0.001 | 0.000 | 0.000 | 0.316 | 0.000 | 143 | 0.622 |
| 3.4 | 0.000 | 0.006 | 0.000 | 0.000 | 0.001 | 0.000 | 0.000 | 0.000 | 0.047 | 0.000 | 67.8 | 0.294 |
| 3.6 | 0.000 | 0.000 | 0.000 | 0.000 | 0.000 | 0.000 | 0.000 | 0.000 | 0.002 | 0.000 | 18.2 | 0.0786 |
| 4.0 | 0.000 | 0.001 | 0.000 | 0.000 | 0.000 | 0.000 | 0.000 | 0.000 | 0.000 | 0.000 | 8.3 | 0.0505 |
| 4.2 | 0.000 | 0.050 | 0.000 | 0.000 | 0.000 | 0.000 | 0.000 | 0.000 | 0.000 | 0.000 | 38.3 | 0.235 |
| 4.4 | 0.000 | 0.499 | 0.001 | 0.001 | 0.003 | 0.004 | 0.000 | 0.001 | 0.005 | 0.001 | 110 | 0.677 |
| 4.6 | 0.001 | 1.472 | 0.002 | 0.005 | 0.009 | 0.018 | 0.001 | 0.003 | 0.022 | 0.003 | 201 | 1.24 |
| 4.8 | 0.002 | 1.799 | 0.002 | 0.009 | 0.013 | 0.034 | 0.001 | 0.003 | 0.038 | 0.004 | 248 | 1.54 |
| 5.0 | 0.002 | 1.346 | 0.002 | 0.011 | 0.014 | 0.030 | 0.001 | 0.003 | 0.039 | 0.003 | 232 | 1.46 |
| 5.2 | 0.002 | 0.966 | 0.002 | 0.012 | 0.014 | 0.022 | 0.001 | 0.003 | 0.035 | 0.002 | 192 | 1.24 |
| 5.4 | 0.003 | 0.820 | 0.001 | 0.012 | 0.015 | 0.019 | 0.001 | 0.003 | 0.039 | 0.002 | 161 | 1.06 |
| 5.6 | 0.003 | 0.693 | 0.001 | 0.010 | 0.017 | 0.017 | 0.001 | 0.003 | 0.044 | 0.002 | 139 | 0.94 |
| 5.8 | 0.002 | 0.528 | 0.001 | 0.009 | 0.019 | 0.013 | 0.001 | 0.003 | 0.039 | 0.001 | 125 | 0.875 |
| 6.0 | 0.002 | 0.498 | 0.001 | 0.016 | 0.033 | 0.010 | 0.001 | 0.005 | 0.031 | 0.002 | 129 | 0.968 |
| 6.2 | 0.002 | 0.678 | 0.002 | 0.034 | 0.052 | 0.011 | 0.001 | 0.009 | 0.032 | 0.002 | 156 | 1.24 |
| 6.4 | 0.002 | 0.833 | 0.003 | 0.049 | 0.060 | 0.013 | 0.002 | 0.015 | 0.040 | 0.003 | 186 | 1.56 |
| 6.6 | 0.003 | 0.886 | 0.005 | 0.050 | 0.067 | 0.012 | 0.003 | 0.017 | 0.048 | 0.002 | 202 | 1.76 |
| 6.8 | 0.003 | 0.820 | 0.005 | 0.041 | 0.075 | 0.010 | 0.005 | 0.015 | 0.055 | 0.002 | 200 | 1.81 |
| 7.0 | 0.002 | 0.722 | 0.006 | 0.031 | 0.074 | 0.008 | 0.006 | 0.011 | 0.067 | 0.001 | 188 | 1.83 |
| 7.2 | 0.002 | 0.603 | 0.018 | 0.021 | 0.061 | 0.006 | 0.006 | 0.009 | 0.066 | 0.001 | 174 | 1.96 |
| 7.4 | 0.002 | 0.551 | 0.035 | 0.009 | 0.083 | 0.002 | 0.005 | 0.012 | 0.044 | 0.001 | 163 | 2.09 |
| 7.6 | 0.002 | 0.535 | 0.031 | 0.004 | 0.117 | 0.001 | 0.005 | 0.013 | 0.040 | 0.001 | 153 | 2.1 |
| 7.8 | 0.001 | 0.442 | 0.024 | 0.004 | 0.097 | 0.001 | 0.011 | 0.008 | 0.052 | 0.001 | 140 | 2.02 |
| 8.0 | 0.001 | 0.399 | 0.015 | 0.003 | 0.097 | 0.001 | 0.020 | 0.004 | 0.051 | 0.000 | 119 | 1.84 |
| 8.2 | 0.001 | 0.281 | 0.006 | 0.002 | 0.075 | 0.001 | 0.022 | 0.002 | 0.022 | 0.000 | 85.8 | 1.46 |
| 8.4 | 0.000 | 0.131 | 0.002 | 0.001 | 0.037 | 0.000 | 0.013 | 0.001 | 0.005 | 0.000 | 47.9 | 0.89 |
| 8.6 | 0.000 | 0.029 | 0.000 | 0.000 | 0.009 | 0.000 | 0.003 | 0.000 | 0.001 | 0.000 | 19.3 | 0.383 |
| 8.8 | 0.000 | 0.002 | 0.000 | 0.000 | 0.001 | 0.000 | 0.000 | 0.000 | 0.000 | 0.000 | 5.27 | 0.109 |
| 24.6 | 0.010 | 0.000 | 0.000 | 0.001 | 0.000 | 0.000 | 0.000 | 0.000 | 0.000 | 0.000 | 214 | 4.51 |
| 24.8 | 0.231 | 0.000 | 0.000 | 0.013 | 0.000 | 0.005 | 0.000 | 0.001 | 0.001 | 0.000 | 732 | 15.4 |
| 25.0 | 1.136 | 0.001 | 0.000 | 0.061 | 0.002 | 0.023 | 0.001 | 0.004 | 0.005 | 0.001 | 1490 | 31.5 |
| 25.2 | 1.515 | 0.001 | 0.001 | 0.069 | 0.017 | 0.025 | 0.002 | 0.006 | 0.006 | 0.002 | 1990 | 42.1 |
| 25.4 | 1.321 | 0.002 | 0.005 | 0.021 | 0.058 | 0.008 | 0.003 | 0.005 | 0.004 | 0.002 | 1960 | 41.7 |
| 25.6 | 1.104 | 0.002 | 0.017 | 0.003 | 0.049 | 0.001 | 0.004 | 0.004 | 0.003 | 0.001 | 1570 | 33.5 |
| 25.8 | 0.596 | 0.001 | 0.022 | 0.001 | 0.012 | 0.000 | 0.003 | 0.002 | 0.001 | 0.001 | 995 | 21.4 |
| 26.0 | 0.189 | 0.000 | 0.009 | 0.000 | 0.001 | 0.000 | 0.001 | 0.000 | 0.000 | 0.000 | 468 | 10.1 |
| 26.2 | 0.024 | 0.000 | 0.001 | 0.000 | 0.000 | 0.000 | 0.000 | 0.000 | 0.000 | 0.000 | 154 | 3.35 |
| 26.4 | 0.001 | 0.000 | 0.000 | 0.000 | 0.000 | 0.000 | 0.000 | 0.000 | 0.000 | 0.000 | 33.2 | 0.726 |

The peaks at 1.5 keV are below. A peak's place in LAK is the energy that has the same share of the electrons above it.

| Phase | Binding energy (eV) | In LAK (eV) | Height (b/eV per atom) | Made of |
| --- | --- | --- | --- | --- |
| TiCoF6 | 0.6 ± 0.1 | 0.7 | 94.7 | Co d 98% |
| TiCoF6 | 2.2 ± 0.3 | 2.5 | 224 | Co d 90% |
| TiCoF6 | 3.0 ± 0.4 | 3.4 | 174 | Co d 95% |
| TiCoF6 | 4.8 ± 0.2 | 5.0 | 248 | F p 88% |
| TiCoF6 | 6.7 ± 0.2 | 6.9 | 203 | F p 60%, Co d 13%, Ti p 12% |
| TiCoF6 | 25.3 ± 0.9 | 26.2 | 2040 | F s 98% |

### Au, a competing phase

In r²SCAN, on a 16×16×16 mesh, the Fermi level is at 8.4047 eV. The settings and the last cycles are below, and then, as a sample of VASP's projections, those of the highest filled band at the first k-point. The atoms are 1 Au, in that order.

```
ENCUT = 500
ISMEAR = 0
SIGMA = 0.1
METAGGA = R2SCAN
LORBIT = 1
RWIGS = 1.36

       N       E                     dE             d eps       ncg     rms          rms(c)
DAV:   6    -0.498871971854E+02   -0.29804E-05   -0.64011E-07  5946   0.197E-02    0.153E-03
DAV:   7    -0.498871972837E+02   -0.98318E-07   -0.12760E-07  3398   0.582E-03
   1 F= -.49887197E+02 E0= -.49886600E+02  d E =-.119536E-02

band    10 # energy    5.03746334 # occ.  2.00000000
ion      s     py     pz     px    dxy    dyz    dz2    dxz  x2-y2  fy3x2   fxyz   fyz2    fz3   fxz2   fzx2    fx3    tot
    1  0.000  0.000  0.000  0.000  0.000  0.000  0.000  0.000  0.933  0.000  0.000  0.000  0.000  0.000  0.000  0.000  0.933
```

In LAK, on a 16×16×16 mesh, the Fermi level is at 8.8358 eV. The settings and the last cycles are below, and then, as a sample of VASP's projections, those of the highest filled band at the first k-point. The atoms are 1 Au, in that order.

```
ENCUT = 500
ISMEAR = 0
SIGMA = 0.1
METAGGA = LAK
LORBIT = 1
RWIGS = 1.36

       N       E                     dE             d eps       ncg     rms          rms(c)
DAV:   6     0.565319689829E+02   -0.15733E-04   -0.30050E-05  7846   0.782E-02    0.436E-03
DAV:   7     0.565319690933E+02    0.11040E-06   -0.21239E-07  3816   0.165E-02
   1 F= 0.56531969E+02 E0= 0.56532593E+02  d E =-.124794E-02

band    10 # energy    5.32889078 # occ.  2.00000000
ion      s     py     pz     px    dxy    dyz    dz2    dxz  x2-y2  fy3x2   fxyz   fyz2    fz3   fxz2   fzx2    fx3    tot
    1  0.000  0.000  0.000  0.000  0.000  0.000  0.845  0.000  0.089  0.000  0.000  0.000  0.000  0.000  0.000  0.000  0.934
```

The filled states of r²SCAN, per eV and atom, summed from VASP's projections with a Gaussian of standard deviation 0.15 eV, and the two spectra in barns per eV and atom, are below. Rows with next to no filled states are left out.

| Binding energy (eV) | Au s | Au p | Au d | Au f | At 1.5 keV | At 6 keV |
| --- | --- | --- | --- | --- | --- | --- |
| -0.4 | 0.000 | 0.000 | 0.001 | 0.000 | 30.7 | 1.31 |
| -0.2 | 0.004 | 0.003 | 0.014 | 0.000 | 118 | 5.04 |
| 0.0 | 0.022 | 0.018 | 0.077 | 0.000 | 286 | 12.2 |
| 0.2 | 0.049 | 0.044 | 0.183 | 0.001 | 437 | 18.7 |
| 0.4 | 0.044 | 0.042 | 0.156 | 0.001 | 435 | 18.6 |
| 0.6 | 0.021 | 0.024 | 0.072 | 0.001 | 339 | 14.5 |
| 0.8 | 0.014 | 0.013 | 0.058 | 0.000 | 346 | 14.4 |
| 1.0 | 0.032 | 0.022 | 0.167 | 0.001 | 511 | 20.7 |
| 1.2 | 0.046 | 0.028 | 0.290 | 0.001 | 647 | 25.9 |
| 1.4 | 0.027 | 0.021 | 0.193 | 0.000 | 672 | 26.4 |
| 1.6 | 0.009 | 0.010 | 0.121 | 0.000 | 1010 | 38.3 |
| 1.8 | 0.011 | 0.009 | 0.552 | 0.001 | 2240 | 83.3 |
| 2.0 | 0.028 | 0.019 | 1.650 | 0.003 | 4070 | 151 |
| 2.2 | 0.022 | 0.017 | 2.299 | 0.004 | 5300 | 195 |
| 2.4 | 0.009 | 0.013 | 1.968 | 0.005 | 5320 | 196 |
| 2.6 | 0.008 | 0.017 | 1.671 | 0.005 | 4750 | 175 |
| 2.8 | 0.011 | 0.020 | 1.398 | 0.005 | 4360 | 161 |
| 3.0 | 0.017 | 0.028 | 1.611 | 0.007 | 4360 | 161 |
| 3.2 | 0.017 | 0.032 | 1.552 | 0.006 | 4540 | 168 |
| 3.4 | 0.021 | 0.039 | 1.767 | 0.008 | 4740 | 176 |
| 3.6 | 0.019 | 0.038 | 1.814 | 0.008 | 4700 | 174 |
| 3.8 | 0.014 | 0.038 | 1.477 | 0.006 | 4400 | 164 |
| 4.0 | 0.023 | 0.050 | 1.419 | 0.006 | 4310 | 161 |
| 4.2 | 0.036 | 0.058 | 1.544 | 0.006 | 4730 | 177 |
| 4.4 | 0.033 | 0.064 | 2.048 | 0.007 | 5460 | 203 |
| 4.6 | 0.031 | 0.062 | 2.290 | 0.007 | 5820 | 217 |
| 4.8 | 0.038 | 0.060 | 1.992 | 0.006 | 5520 | 206 |
| 5.0 | 0.033 | 0.050 | 1.682 | 0.006 | 4950 | 184 |
| 5.2 | 0.022 | 0.045 | 1.590 | 0.006 | 4490 | 167 |
| 5.4 | 0.016 | 0.048 | 1.501 | 0.005 | 4070 | 152 |
| 5.6 | 0.015 | 0.046 | 1.261 | 0.004 | 3600 | 134 |
| 5.8 | 0.022 | 0.039 | 1.060 | 0.003 | 3230 | 121 |
| 6.0 | 0.039 | 0.034 | 1.058 | 0.003 | 3160 | 119 |
| 6.2 | 0.070 | 0.033 | 1.172 | 0.003 | 3310 | 125 |
| 6.4 | 0.112 | 0.035 | 1.261 | 0.003 | 3420 | 131 |
| 6.6 | 0.145 | 0.033 | 1.204 | 0.003 | 3220 | 124 |
| 6.8 | 0.166 | 0.031 | 0.939 | 0.002 | 2640 | 103 |
| 7.0 | 0.162 | 0.025 | 0.560 | 0.001 | 1860 | 74.8 |
| 7.2 | 0.150 | 0.020 | 0.331 | 0.001 | 1170 | 48.9 |
| 7.4 | 0.112 | 0.013 | 0.168 | 0.000 | 677 | 29.7 |
| 7.6 | 0.096 | 0.012 | 0.063 | 0.000 | 363 | 17.3 |
| 7.8 | 0.080 | 0.010 | 0.026 | 0.000 | 193 | 10.3 |
| 8.0 | 0.052 | 0.006 | 0.010 | 0.000 | 114 | 6.82 |
| 8.2 | 0.060 | 0.006 | 0.008 | 0.000 | 83.1 | 5.41 |
| 8.4 | 0.058 | 0.005 | 0.005 | 0.000 | 67.5 | 4.6 |
| 8.6 | 0.040 | 0.003 | 0.002 | 0.000 | 53.8 | 3.8 |
| 8.8 | 0.042 | 0.003 | 0.001 | 0.000 | 44.6 | 3.25 |
| 9.0 | 0.040 | 0.002 | 0.001 | 0.000 | 37.7 | 2.8 |
| 9.2 | 0.028 | 0.001 | 0.000 | 0.000 | 30.3 | 2.29 |
| 9.4 | 0.027 | 0.001 | 0.000 | 0.000 | 23.4 | 1.78 |
| 9.6 | 0.017 | 0.000 | 0.000 | 0.000 | 16.1 | 1.24 |

The peaks at 1.5 keV are below. A peak's place in LAK is the energy that has the same share of the electrons above it.

| Phase | Binding energy (eV) | In LAK (eV) | Height (b/eV per atom) | Made of |
| --- | --- | --- | --- | --- |
| Au | 2.3 ± 0.1 | 2.4 | 5440 | Au d 99% |
| Au | 3.5 ± 0.1 | 3.6 | 4770 | Au d 99% |
| Au | 4.6 ± 0.1 | 4.7 | 5820 | Au d 98% |

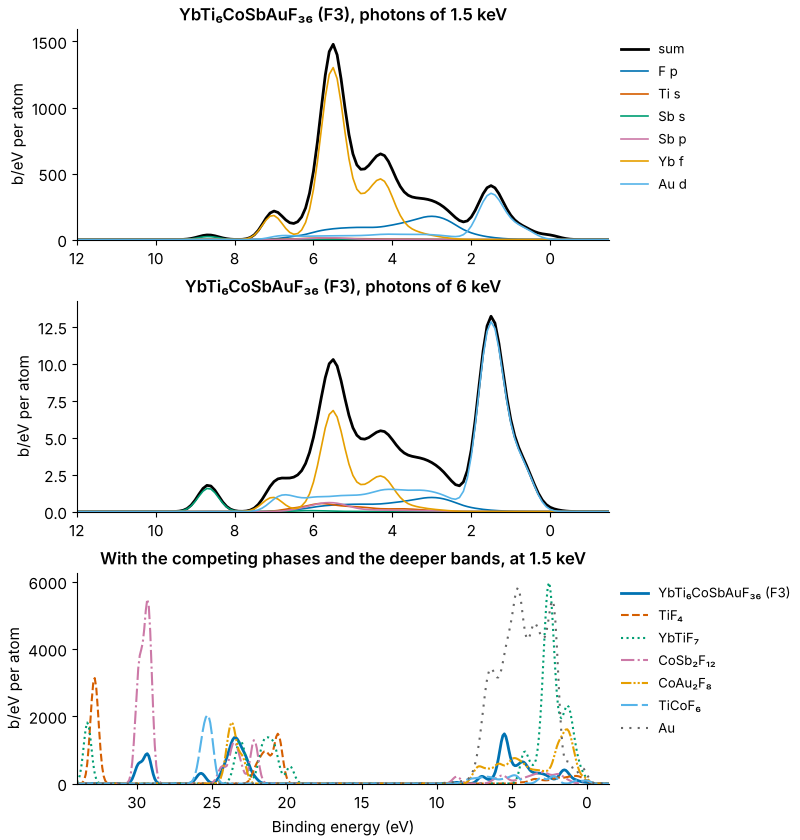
The valence photoemission of YbTi6CoSbAuF36 (F3) in r²SCAN+U (with no U in TiCoF6) without spin–orbit coupling, by orbital at two photon energies, and beside its competing phases. Each crystal's energies are counted from its own valence top, or Fermi level if it has no gap, and lines are drawn 0.6 eV wide. The first two panels are scaled to the upper band, so a deeper peak may run off them.

### Wall times

Each is the whole time from the start to the converged result. Like runs can differ several times over from one machine to another.

```
VASP, r²SCAN+U, valence states, YbTi6CoSbAuF36 (F3-1), 46 atoms, 500 eV, 6×3×3 k-points: 253.2 min on 16 virtual CPU cores (AMD EPYC)
VASP, LAK+U, valence states, YbTi6CoSbAuF36 (F3-1), 46 atoms, 500 eV, 6×3×3 k-points: 183.2 min on 16 virtual CPU cores (AMD EPYC)
VASP, r²SCAN, valence states, TiF4, 60 atoms, 500 eV, 7×3×2 k-points: 15.1 min on 16 virtual CPU cores (AMD EPYC)
VASP, LAK, valence states, TiF4, 60 atoms, 500 eV, 7×3×2 k-points: 21.4 min on 16 virtual CPU cores (AMD EPYC)
VASP, r²SCAN+U, valence states, YbTiF7, 18 atoms, 500 eV, 5×5×4 k-points: 26.0 min on 16 virtual CPU cores (AMD EPYC)
VASP, LAK+U, valence states, YbTiF7, 18 atoms, 500 eV, 5×5×4 k-points: 35.6 min on 16 virtual CPU cores (AMD EPYC)
VASP, r²SCAN+U, valence states, CoSb2F12, 15 atoms, 500 eV, 6×6×4 k-points: 8.7 min on 16 virtual CPU cores (AMD EPYC)
VASP, LAK+U, valence states, CoSb2F12, 15 atoms, 500 eV, 6×6×4 k-points: 14.3 min on 16 virtual CPU cores (AMD EPYC)
VASP, r²SCAN+U, valence states, CoAu2F8, 22 atoms, 500 eV, 5×5×3 k-points: 11.3 min on 16 virtual CPU cores (AMD EPYC)
VASP, LAK+U, valence states, CoAu2F8, 22 atoms, 500 eV, 5×5×3 k-points: 13.4 min on 16 virtual CPU cores (AMD EPYC)
VASP, r²SCAN, valence states, TiCoF6, 8 atoms, 500 eV, 10×9×8 k-points: 6.5 min on 16 virtual CPU cores (AMD EPYC)
VASP, LAK, valence states, TiCoF6, 8 atoms, 500 eV, 10×9×8 k-points: 16.2 min on 16 virtual CPU cores (AMD EPYC)
VASP, r²SCAN, valence states, Au, 1 atoms, 500 eV, 16×16×16 k-points: 0.23 min on 16 virtual CPU cores (AMD EPYC)
VASP, LAK, valence states, Au, 1 atoms, 500 eV, 16×16×16 k-points: 0.47 min on 16 virtual CPU cores (Intel(R) Xeon(R) Processor @ 2.80GHz)
```

